# Simulated properties of ScTl8FeBr12Cl2, polymorph S721

The nominal charges in ScTl8FeBr12Cl2 are Sc +3, Tl +1, Fe +3, Br -1 and Cl -1. A structure search gave the polymorphs and their orderings their names. “The learned potential” is the interatomic potential of that search. Our DFT code, like VASP, is a plane-wave DFT code. r²SCAN+EpsX is a hybrid whose share of exact exchange is set by the crystal's calculated ε∞. These logs supplement a report on the compound, whose other calculations supply the inputs that aren't derived here.

S721, an ordered state, as relaxed in r²SCAN+rVV10 with no U, in fractional coordinates:
P1; a 7.085, b 9.317, c 11.829, α 77.5, β 86.6, γ 88.1
Sc 0.301 0.779 0.264
Tl 0.100 0.834 0.619
Tl 0.094 0.166 0.380
Tl 0.436 0.466 0.637
Tl 0.791 0.540 0.373
Tl 0.887 0.568 0.923
Tl 0.374 0.442 0.080
Tl 0.846 0.040 0.098
Tl 0.392 0.964 0.907
Fe 0.924 0.221 0.740
Br 0.748 0.191 0.570
Br 0.238 0.154 0.647
Br 0.478 0.807 0.449
Br 0.121 0.267 0.906
Br 0.609 0.725 0.136
Br 0.637 0.281 0.864
Br 0.880 0.949 0.837
Br 0.359 0.063 0.173
Br 0.949 0.500 0.647
Br 0.288 0.489 0.355
Br 0.856 0.346 0.180
Br 0.344 0.665 0.822
Cl 0.994 0.841 0.353
Cl 0.123 0.740 0.100
Sc has 6 Br/Cl at 2.47–2.69 Å; Tl has 6 to 9 Br/Cl at 3.14–3.86 Å (uncounted ones from 3.93); Fe has 6 Br at 2.50–2.61 Å.
By those neighbours, no two Sc share an anion; the Tl polyhedra share corners, edges and faces with one another and form a three-dimensional network; no two Fe share an anion. All the bonds between cations and anions together form a three-dimensional network.

A calculation below may use another cell or other axes, or relax the structure again.

## Magnetism of ScTl8FeBr12Cl2, polymorph S721

These runs look for the magnetic ground state. They fix a Hubbard U, try several fillings of the open shells, and go on to compare spin orders where there are any to compare.

Starting structure, polymorph S721, as r²SCAN+rVV10 relaxed it
atoms  volume (Å³ an atom)
24     31.702

Our DFT code, linear response in r²SCAN+U, polymorph S721, in a first state, with U in = Fe 4.0 eV, cell repeated 1×1×1
Crystal: 24 atoms, lattice volume = 760.843 Å³
Fe (atom 3 and its equivalents): n₀ = 5.9398, χ₀ = -0.3138 eV⁻¹, χ = -0.1363 eV⁻¹, U = 4.148 eV

Our DFT code, linear response in r²SCAN+U, polymorph S721, in the lowest state of the search below, with U in = Fe 4.15 eV, cell repeated 1×1×1
Crystal: 24 atoms, lattice volume = 760.843 Å³
Fe (atom 3 and its equivalents): n₀ = 5.9362, χ₀ = -0.3107 eV⁻¹, χ = -0.1358 eV⁻¹, U = 4.143 eV

U by element, polymorph S721. The U used comes from the state before the last search, as the mean over that element's sites, and the last column is how far it moves when recalculated in that search's lowest state
element  U used (eV)  from             change (eV)
Fe       4.15         linear response  -0.01

Occupation-matrix control in r²SCAN+U, polymorph S721, Fe with 5 electrons: 5 of 5 starts converged (the shell has 1 high-spin filling), and the lowest 5 are listed
start                        above lowest (eV an ion)  gap (eV)  moments (μB)
↑ z2 xz yz x2-y2 xy, ↓ none  0.0000                    1.49      Fe +4.03 Br |m| 0.00 to 0.10
↑ z2 xz yz xy, ↓ xz          0.4455                    0.00      Fe +3.51
↑ z2 xz yz xy, ↓ yz          0.4657                    0.03      Fe +3.51
↑ xz yz xy, ↓ xz yz          2.0042                    0.61      Fe +0.93
↑ xz yz xy, ↓ yz xy          2.0528                    0.76      Fe +0.99

Our DFT code, U-ramping in r²SCAN+U, polymorph S721 (some columns)
ramp step   1: up U = 0.0000 eV  F+E_penalty+E_count = -134004.01957318 eV  (n_scf = 22, accepted)
ramp step   2: up U = 0.2500 eV  F+E_penalty+E_count = -134003.92012984 eV  (n_scf = 11, accepted)
ramp step   3: up U = 0.5000 eV  F+E_penalty+E_count = -134003.82192036 eV  (n_scf = 11, accepted)
ramp step   4: up U = 1.0000 eV  F+E_penalty+E_count = -134003.62924258 eV  (n_scf = 12, accepted)
ramp step   5: up U = 1.5000 eV  F+E_penalty+E_count = -134003.44157023 eV  (n_scf = 12, accepted)
ramp step   6: up U = 2.2500 eV  F+E_penalty+E_count = -134003.16929365 eV  (n_scf = 13, accepted)
ramp step   7: up U = 3.0000 eV  F+E_penalty+E_count = -134002.90754699 eV  (n_scf = 13, accepted)
ramp step   8: up U = 3.7500 eV  F+E_penalty+E_count = -134002.65539418 eV  (n_scf = 14, accepted)
ramp step   9: up U = 4.1500 eV  F+E_penalty+E_count = -134002.52445612 eV  (n_scf = 13, accepted)

The routes to the ground state at that U, polymorph S721. Each is named for its start, which the run is free to leave. The fillings tried have the nominal charge's count of electrons, or one within an electron of it. Where none of them beat the state that the search began with, an element's lowest filling is that state's
route                          E (eV)         gap (eV)  moments (μB)
lowest of all                  -134002.52446  1.489     Fe +4.03 Br |m| 0.00 to 0.10
each element's lowest filling  -134002.52446  1.489     Fe +4.03 Br |m| 0.00 to 0.10
Our code's search              -134002.52446  1.49      Fe +4.03 Br |m| 0.00 to 0.10
U-ramping                      -134002.52446  1.489     Fe +4.03 Br |m| 0.00 to 0.10

The state that goes on, after relaxation of the cell and atoms in r²SCAN+U+D4, polymorph S721
state      atoms  volume (Å³ an atom)  space group  E (eV)        gap (eV)  moments (μB)
filling 1  24     33.0                 P1           -134005.1162  1.494     Fe +4.04 Br |m| 0.00 to 0.10

The primitive cell to which the supercells and wavevectors below refer, and its spins, polymorph S721
a =   7.1618   0.0153   0.0099  (Å; length 7.162)
b =   0.3263   9.4799   0.0110  (Å; length 9.485)
c =   0.6752   2.5683  11.6701  (Å; length 11.968)
element  fractional position   moment (μB)
Fe       0.9257 0.2214 0.7398  +4.04

Collinear spin orders in r²SCAN+U, polymorph S721: the lowest 14 of 14, each against parallel spins in its own supercell (rows of the matrix on the primitive cell)
supercell    spins  above parallel (meV a primitive cell)  gap (eV)
102/012/004  uudd   -4.087                                 1.63
110/020/001  ud     -4.081                                 1.59
101/011/002  ud     -4.069                                 1.59
101/010/002  ud     -3.742                                 1.60
102/010/004  uudd   -3.731                                 1.60
200/010/001  ud     -3.724                                 1.60
130/040/001  uudd   -2.073                                 1.55
111/021/002  uudd   -2.054                                 1.55
110/021/002  uudd   -2.052                                 1.56
110/040/001  uudd   -2.038                                 1.56
100/020/001  ud     -0.363                                 1.59
100/012/004  uudd   -0.362                                 1.62
100/011/002  ud     -0.348                                 1.59
100/010/002  ud     -0.033                                 1.59

The order that is called the lowest from here on, polymorph S721
ud in 101/011/002
It lies 0.018 meV a primitive cell above uudd in 102/012/004, and is taken because a near-tie goes to the earlier supercell in a fixed list, and to parallel spins.

Heisenberg fit, E = −Σ J s·s′ over pairs of unit spins within 12.71 Å, polymorph S721: 14 orders, rms energy 2.790 meV, rms miss of an order that is left out 0.018 meV
pair   distance (Å)  pairs a cell  J (meV)  error (meV)
Fe–Fe  7.16–7.16     1             -1.863   0.004
Fe–Fe  9.49–9.49     1             -0.176   0.004
Fe–Fe  11.67–11.67   1             0.004    0.005
Fe–Fe  11.97–11.97   1             -0.004   0.005
Fe–Fe  12.09–12.09   1             -0.006   0.005

Our DFT code, HSE06, polymorph S721, the lowest order, run in supercell 101/011/002
Crystal: 48 atoms, lattice volume = 1583.995 Å³
Magnetization: 0.0000 μB (229.0000 up, 229.0000 down)
Absolute magnetization: 10.1318 μB (∫|ρ↑−ρ↓|, with the PAW one-centre terms)
E sigma→0 (E₀):  -267605.207128 eV

Our DFT code, HSE06, polymorph S721, a rival (uu in 101/011/002), run in supercell 101/011/002
Crystal: 48 atoms, lattice volume = 1583.995 Å³
Magnetization: 10.0000 μB (234.0000 up, 224.0000 down)
Absolute magnetization: 10.2160 μB (∫|ρ↑−ρ↓|, with the PAW one-centre terms)
E sigma→0 (E₀):  -267605.200158 eV

That rival above the lowest order, polymorph S721. It is the closest among the orders that fit one supercell with the lowest, kept their moments before the hybrid and differ from it in the fitted pairs' alignments. The hybrid's difference is rounded to a hundredth of a meV
functional  meV a primitive cell
r²SCAN+U    4.069
HSE06       3.490
other orders that lie below that rival in r²SCAN+U and weren't run in HSE06: 13, the nearest within 0.012 meV of the lowest

Classical Monte Carlo on the fitted couplings, without anisotropy, polymorph S721. The order parameter m is the root of the spins' share in their strongest wavevector, and the other columns are the largest cell's. χ is from the net moment's mean square with nothing subtracted, so in a cell with a net moment it grows with the cell
T (K)  m, 480 spins  m, 1120 spins  m, 3840 spins  C (k_B a spin)  χ (μB/T a spin)  net moment / saturation  wavevector
1.31   0.702         0.733          0.768          1.02            0.0856           0.003                    0.5 0.5 0.5
1.74   0.640         0.670          0.709          1.11            0.0841           0.003                    0.5 0.5 0.5
2.15   0.620         0.714          0.552          0.99            0.079            0.003                    0.5 0.5 0.417
2.85   0.550         0.572          0.519          1.13            0.0879           0.004                    0.5 0.5 0.5
3.78   0.494         0.465          0.382          1.19            0.083            0.004                    0.5 0.5 0.5
5      0.388         0.362          0.260          1.12            0.0846           0.005                    0.5 0.5 0.333
6.2    0.325         0.248          0.162          1.31            0.0974           0.006                    0.5 0.5 0.333
8.23   0.247         0.174          0.104          1.14            0.0927           0.007                    0.5 0.5 0.333
10.2   0.202         0.142          0.085          0.67            0.0906           0.007                    0.5 0.5 0.25

Peaks in that Monte Carlo, polymorph S721
spins  peak of m's variance (K)  maximum of smoothed C (K)  its height (k_B a spin)
480    1.33                      5.38                       1.23
1120   2.94                      5                          1.30
3840   4.29                      6.2                        1.29
peak of m's variance for 8 sets of couplings drawn from the fit's errors, each cooled through half as many temperatures, 480 spins (K): 3.44, 3.15, 2.58, 2.42, 1.03, 3.7, 1.01, 2.88
their standard deviation (K): 1.02
m at the lowest temperature (0.318 K), from the smallest cell to the largest: 0.950, 0.943, 0.951
the largest cell's strongest wavevector at the 38 temperatures below the peak: 0.5 0.5 0.5 at 33; 0.5 0.5 0.417 at 5
its highest m there: 0.964

The lowest order after its own relaxation in r²SCAN+U+D4, polymorph S721. A supercell has its own k-mesh, so this energy doesn't compare with the primitive cell's
state         atoms  volume (Å³ an atom)  space group  E (eV)         gap (eV)  moments (μB)
lowest order  48     32.909               P1           -268010.32517  1.579     Fe +4.04,-4.04



Our DFT code, the lowest of the runs with spin–orbit coupling, polymorph S721. Fully relativistic potentials give this energy a zero of its own.
r²SCAN+U gives a shell that isn't half full too little orbital moment, in an f shell by several times, so its orbital and total moments here are unreliable
Magnetization: |M| = 0.0000 μB,  M = (-0.0000, +0.0000, +0.0000) μB
E sigma→0 (E₀):  -267388.633617 eV
--- Hubbard shell moments (per corrected site; Tr N in electrons; μ in μ_B) ---
  shell 0 (Fe): Tr N=5.9323  μ_S=(-0.0445, -3.8582, +1.2036)  μ_L=(-0.0009, -0.0718, +0.0223)  μ=(-0.0453, -3.9300, +1.2260)
  shell 1 (Fe): Tr N=5.9323  μ_S=(+0.0445, +3.8582, -1.2036)  μ_L=(+0.0009, +0.0718, -0.0223)  μ=(+0.0453, +3.9300, -1.2260)

Classical Monte Carlo on the fitted couplings, with an anisotropy of 0.0000, 0.1739, 0.3139 meV a spin (the principal values over the cell's 2 spins), polymorph S721. The order parameter m is the root of the spins' share in their strongest wavevector, and the other columns are the largest cell's. χ is from the net moment's mean square with nothing subtracted, so in a cell with a net moment it grows with the cell
T (K)  m, 480 spins  m, 1120 spins  m, 3840 spins  C (k_B a spin)  χ (μB/T a spin)  net moment / saturation  wavevector
2.14   0.752         0.691          0.838          1.05            0.0666           0.003                    0.5 0.5 0.417
2.84   0.728         0.668          0.810          1.28            0.0794           0.004                    0.5 0.5 0.417
3.77   0.693         0.633          0.769          1.12            0.0988           0.005                    0.5 0.5 0.417
5      0.631         0.575          0.683          1.56            0.0867           0.005                    0.5 0.5 0.417
6.18   0.462         0.486          0.585          1.92            0.0856           0.006                    0.5 0.5 0.417
8.2    0.259         0.197          0.127          1.26            0.0948           0.007                    0.5 0.5 0.417
10.1   0.210         0.149          0.089          0.98            0.0869           0.007                    0.5 0.438 0.25
13.4   0.170         0.121          0.071          0.56            0.105            0.009                    0.5 0.438 0.5

Peaks in that Monte Carlo, polymorph S721
spins  peak of m's variance (K)  maximum of smoothed C (K)  its height (k_B a spin)
480    6.28                      6.18                       1.70
1120   6.72                      6.63                       1.73
3840   6.81                      6.63                       1.88
peak of m's variance for 8 sets of couplings drawn from the fit's errors, each cooled through half as many temperatures, 480 spins (K): 6.13, 6.03, 6.07, 6.67, 6.11, 5.54, 6.83, 6.06
their standard deviation (K): 0.4
m at the lowest temperature (0.794 K), from the smallest cell to the largest: 0.794, 0.729, 0.885
the largest cell's strongest wavevector at the 33 temperatures below the peak: 0.5 0.5 0.417 at 33
its highest m there: 0.885

Our DFT code, high-frequency dielectric tensor by linear response in HSE06, polymorph S721, and the hybrid's share of exact exchange
  3.946   -0.098    0.017
 -0.098    4.397   -0.040
  0.017   -0.040    4.214
3 / trace = 3 / 12.556 = 0.239
Our DFT code warned that the k-mesh looks too coarse for this response.

On the structure relaxed in r2SCAN+EpsX+D4, polymorph S721 (48 atoms, P1, 32.942 Å³ an atom). The gaps are between the points of a coarse k-mesh, and so are upper limits
method and order                E (eV)         gap (eV)  net moment (μB)  moments (μB)
r2SCAN+EpsX+D4, lowest order    -267957.53521  3.486     0.0              Fe +4.12,-4.12 Br |m| 0.00 to 0.10
r2SCAN+EpsX+D4, parallel spins  -267957.52137  3.409     10.0             Fe +4.13,+4.13 Br |m| 0.00 to 0.11
HSE06+D4, lowest order          -267618.6733   2.43      0.0              Fe +4.05,-4.05 Br |m| 0.00 to 0.11

The lowest order's own cell after that relaxation, and its moments over 0.3 μB, polymorph S721
a =  -6.8520   9.5065  -0.0005  (Å; length 11.719)
b =  -7.4501  -9.4968  -0.0265  (Å; length 12.070)
c =   0.3737  -6.9268  11.6272  (Å; length 13.539)
element  fractional position   moment (μB)
Fe       0.5176 0.5561 0.7402  +4.12
Fe       0.0176 0.0561 0.7402  -4.12

### Limits

An order is the lowest only among the collinear ones that were tried, and on the one state of the open shells that they started from. Any temperature is for classical spins with fitted couplings. For an open f shell that isn't half filled, those leave out the shell's large anisotropy, and the temperature is no prediction.

## Thermal expansion and heat capacity of polymorph S721

The phonons here are calculated in the learned interatomic potential that was used for the structure search.

A harmonic crystal doesn't expand. A real one does because its frequencies change with strain, so that straining it can lower the phonons' free energy at the cost of some elastic energy. Two routes are taken. The first expands to first order about the static structure, which gives every direction. The second finds the least of the free energy over several volumes, which also gives the bulk modulus against temperature, but it keeps the static shape of the cell at each volume. Neither includes the change of frequency that the phonons' own amplitudes bring.

### Polymorph S721

The structure (P1, 24 atoms) was taken from DFT and relaxed again in the learned potential, since phonons need a structure at rest in the forces that are used. Its volume went from 31.702 to 31.141 Å³ per atom, a change of −1.8%, and the furthest that an atom moved within the cell was 0.072 Å. The conventional cell is then a = 7.014, b = 9.294 and c = 11.759 Å, with α = 77.6°, β = 86.9° and γ = 88.2°.

The force constants come from moving each of the 24 atoms of the primitive cell by ±0.02 Å along three axes, in a supercell of 192 atoms whose shortest repeat is 18.6 Å. On a mesh of 12×8×6 wave vectors, which avoids Γ, the frequencies reach 9.35 THz and average 2.63 THz. As interpolated, the lowest is imaginary, at 0.08i THz, and the 0.03% of the modes that are imaginary or under 0.1 THz are left out of every sum.

The softest interpolated modes were calculated again in supercells that hold their wave vectors, which are given in the conventional cell's reciprocal axes.

| q | Atoms in the supercell | Lowest mode as interpolated (THz) | Calculated directly (THz) |
| --- | --- | --- | --- |
| (0, 0, −1/3) | 72 | 0.12i | 0.19 |
| (0, 0, 1/2) | 48 | 0.08i | 0.22 |

The mesh's modes are spread as follows, per atom of the crystal. Each mode is divided among the elements by their shares of its kinetic energy.

| Frequency (THz) | All | Cl | Sc | Fe | Br | Tl |
| --- | --- | --- | --- | --- | --- | --- |
| 0.00 to 0.31 | 0.0165 | 0.0003 | 0.0002 | 0.0003 | 0.0050 | 0.0107 |
| 0.31 to 0.62 | 0.1380 | 0.0017 | 0.0008 | 0.0011 | 0.0362 | 0.0982 |
| 0.62 to 0.93 | 0.2633 | 0.0028 | 0.0015 | 0.0020 | 0.0473 | 0.2097 |
| 0.93 to 1.25 | 0.3806 | 0.0023 | 0.0017 | 0.0025 | 0.0575 | 0.3166 |
| 1.25 to 1.56 | 0.3047 | 0.0048 | 0.0019 | 0.0029 | 0.1265 | 0.1685 |
| 1.56 to 1.87 | 0.2545 | 0.0061 | 0.0033 | 0.0037 | 0.1360 | 0.1053 |
| 1.87 to 2.18 | 0.2036 | 0.0072 | 0.0028 | 0.0029 | 0.1471 | 0.0436 |
| 2.18 to 2.49 | 0.1691 | 0.0062 | 0.0015 | 0.0021 | 0.1394 | 0.0199 |
| 2.49 to 2.80 | 0.1453 | 0.0094 | 0.0014 | 0.0018 | 0.1226 | 0.0101 |
| 2.80 to 3.12 | 0.1947 | 0.0188 | 0.0043 | 0.0021 | 0.1626 | 0.0071 |
| 3.12 to 3.43 | 0.1438 | 0.0093 | 0.0019 | 0.0026 | 0.1274 | 0.0026 |
| 3.43 to 3.74 | 0.1616 | 0.0207 | 0.0013 | 0.0066 | 0.1307 | 0.0024 |
| 3.74 to 4.05 | 0.1411 | 0.0272 | 0.0014 | 0.0041 | 0.1065 | 0.0018 |
| 4.05 to 4.36 | 0.0663 | 0.0239 | 0.0008 | 0.0003 | 0.0406 | 0.0007 |
| 4.67 to 4.99 | 0.0417 | 0.0349 | 0.0005 | 0.0002 | 0.0059 | 0.0002 |
| 4.99 to 5.30 | 0.0612 | 0.0092 | 0.0029 | 0.0043 | 0.0446 | 0.0002 |
| 5.30 to 5.61 | 0.0638 | 0.0152 | 0.0051 | 0.0257 | 0.0171 | 0.0007 |
| 5.61 to 5.92 | 0.0003 | 0.0000 | 0.0000 | 0.0002 | 0.0001 | 0.0000 |
| 5.92 to 6.23 | 0.0830 | 0.0144 | 0.0107 | 0.0306 | 0.0268 | 0.0005 |
| 6.23 to 6.54 | 0.0359 | 0.0008 | 0.0014 | 0.0236 | 0.0097 | 0.0003 |
| 6.54 to 6.86 | 0.0058 | 0.0001 | 0.0002 | 0.0039 | 0.0016 | 0.0001 |
| 6.86 to 7.17 | 0.0168 | 0.0002 | 0.0133 | 0.0004 | 0.0027 | 0.0001 |
| 7.17 to 7.48 | 0.0249 | 0.0005 | 0.0192 | 0.0009 | 0.0041 | 0.0002 |
| 8.41 to 8.73 | 0.0039 | 0.0014 | 0.0024 | 0.0000 | 0.0001 | 0.0000 |
| 8.73 to 9.04 | 0.0378 | 0.0144 | 0.0222 | 0.0001 | 0.0010 | 0.0001 |
| 9.04 to 9.35 | 0.0417 | 0.0184 | 0.0222 | 0.0001 | 0.0008 | 0.0001 |

#### Heat capacity and entropy

With x = hν/kT, a mode adds k·x²eˣ/(eˣ − 1)² to the heat capacity, k[x/(eˣ − 1) − ln(1 − e⁻ˣ)] to the entropy, and hν/2 + kT ln(1 − e⁻ˣ) to the free energy. These are averaged over the mesh, and given per atom. The mean square frequency is 10.56 THz², which corresponds to a Debye temperature of (h/k)·√(5⟨ν²⟩/3) = 201 K.

| T (K) | Free energy (meV) | Energy (meV) | Entropy (k) | Cv (k) | Cv (J/(g K)) |
| --- | --- | --- | --- | --- | --- |
| 0 | 16.31 | 16.31 | 0.0000 | 0.0000 | 0.0000 |
| 30 | 15.43 | 17.80 | 0.9195 | 1.3073 | 0.0943 |
| 40 | 14.45 | 19.09 | 1.3457 | 1.6558 | 0.1195 |
| 50 | 13.12 | 20.63 | 1.7447 | 1.9172 | 0.1383 |
| 75 | 8.39 | 25.26 | 2.6090 | 2.3296 | 0.1681 |
| 100 | 1.99 | 30.54 | 3.3129 | 2.5536 | 0.1843 |
| 125 | −5.80 | 36.19 | 3.8981 | 2.6854 | 0.1938 |
| 150 | −14.74 | 42.07 | 4.3956 | 2.7681 | 0.1997 |
| 200 | −35.50 | 54.22 | 5.2062 | 2.8605 | 0.2064 |
| 250 | −59.37 | 66.66 | 5.8501 | 2.9075 | 0.2098 |
| 300 | −85.76 | 79.25 | 6.3828 | 2.9343 | 0.2117 |
| 350 | −114.26 | 91.93 | 6.8364 | 2.9509 | 0.2129 |
| 400 | −144.58 | 104.67 | 7.2312 | 2.9619 | 0.2137 |
| 450 | −176.51 | 117.45 | 7.5806 | 2.9695 | 0.2143 |
| 500 | −209.86 | 130.26 | 7.8937 | 2.9751 | 0.2147 |
| 600 | −280.29 | 155.93 | 8.4369 | 2.9823 | 0.2152 |
| 700 | −355.03 | 181.65 | 8.8969 | 2.9867 | 0.2155 |
| 800 | −433.45 | 207.40 | 9.2960 | 2.9895 | 0.2157 |
| 900 | −515.10 | 233.17 | 9.6482 | 2.9915 | 0.2158 |
| 1000 | −599.63 | 258.96 | 9.9635 | 2.9929 | 0.2160 |

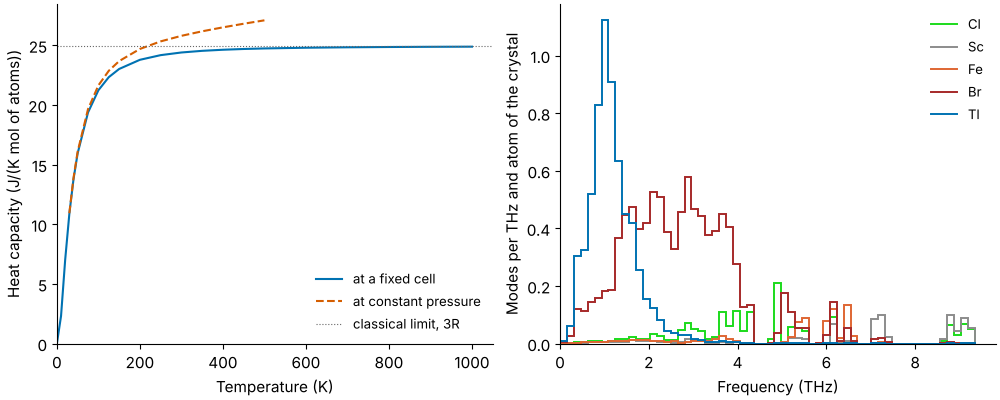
The lattice's heat capacity in S721 (left), and the density of the phonons from which it comes, divided among the elements by their shares of each mode's kinetic energy (right). The curve at constant pressure ends before the strain from warming passes 1.7% in the mean or 3% in one direction.

#### Stiffness

The cell was strained by ±0.6% in each of the six Voigt directions, with shears as engineering strains, and its atoms were relaxed each time. x, y and z are the Cartesian axes in which the conventional cell's unit vectors are a = (1.000, 0.000, 0.000), b = (0.032, 0.999, 0.000), c = (0.055, 0.213, 0.976). Stresses are in GPa, and positive in tension.

| Strain | xx | yy | zz | yz | xz | xy | Energy (meV/atom) | Largest shift (Å) |
| --- | --- | --- | --- | --- | --- | --- | --- | --- |
| +xx | 0.146 | 0.060 | 0.071 | 0.002 | −0.011 | −0.005 | 0.086 | 0.025 |
| −xx | −0.153 | −0.063 | −0.075 | −0.002 | 0.013 | 0.005 | 0.088 | 0.026 |
| +yy | 0.058 | 0.214 | 0.106 | 0.004 | −0.001 | 0.009 | 0.127 | 0.021 |
| −yy | −0.063 | −0.229 | −0.115 | −0.004 | 0.001 | −0.010 | 0.132 | 0.023 |
| +zz | 0.071 | 0.108 | 0.191 | 0.002 | 0.007 | −0.016 | 0.112 | 0.043 |
| −zz | −0.075 | −0.113 | −0.204 | −0.004 | −0.011 | 0.020 | 0.121 | 0.030 |
| +yz | 0.002 | 0.004 | 0.002 | 0.045 | −0.015 | −0.005 | 0.026 | 0.016 |
| −yz | −0.002 | −0.004 | −0.004 | −0.043 | 0.014 | 0.006 | 0.029 | 0.012 |
| +xz | −0.012 | −0.001 | 0.006 | −0.015 | 0.024 | −0.002 | 0.014 | 0.028 |
| −xz | 0.012 | 0.002 | −0.010 | 0.014 | −0.027 | 0.002 | 0.016 | 0.017 |
| +xy | −0.005 | 0.008 | −0.018 | −0.006 | −0.002 | 0.041 | 0.027 | 0.011 |
| −xy | 0.005 | −0.009 | 0.019 | 0.006 | 0.002 | −0.041 | 0.027 | 0.011 |

Each column of the stiffness is the difference between two such stresses over 0.012. So C₁₁ = (0.146 − (−0.153))/0.012 = 24.9 GPa. Making the matrix symmetric and giving it the relaxed structure's symmetry changes no entry by more than 0.2 GPa.

| C (GPa) | xx | yy | zz | yz | xz | xy |
| --- | --- | --- | --- | --- | --- | --- |
| xx | 24.9 | 10.2 | 12.2 | 0.3 | −2.0 | −0.9 |
| yy | 10.2 | 36.9 | 18.4 | 0.6 | −0.2 | 1.5 |
| zz | 12.2 | 18.4 | 32.9 | 0.5 | 1.4 | −3.1 |
| yz | 0.3 | 0.6 | 0.5 | 7.3 | −2.4 | −0.9 |
| xz | −2.0 | −0.2 | 1.4 | −2.4 | 4.3 | −0.3 |
| xy | −0.9 | 1.5 | −3.1 | −0.9 | −0.3 | 6.8 |

Its least eigenvalue is 2.5 GPa, so it resists every strain. Its inverse is the compliance S, and one over the sum of S's upper left nine entries is the static bulk modulus under even pressure, 18.2 GPa.

#### Grüneisen parameters

The force constants were calculated again in each of the twelve strained cells. A mode with eigenvector e and angular frequency ω then has γᵢ = −⟨e|∂D/∂εᵢ|e⟩/(2ω²) = −∂ln ω/∂εᵢ, where D is the dynamical matrix, and its volume parameter is the mean of γ along x, y and z. The optical modes at Γ are these. Modes within 0.005 THz share their mean. No separate long-range electric term is added to the phonons, so the splitting of longitudinal from transverse optical modes is missing at Γ and rough near it.

| Mode | THz | Mostly | γ xx | γ yy | γ zz | γ volume |
| --- | --- | --- | --- | --- | --- | --- |
| 4 | 0.40 | Tl 83% | −11.76 | −13.86 | 22.04 | −1.19 |
| 5 | 0.56 | Tl 75% | −0.75 | −1.96 | 1.14 | −0.52 |
| 6 | 0.69 | Tl 66% | 2.20 | 2.07 | 1.74 | 2.00 |
| 7 | 0.75 | Tl 74% | 1.48 | 3.54 | 2.35 | 2.45 |
| 8 | 0.83 | Tl 62% | 0.24 | 1.92 | 1.92 | 1.36 |
| 9 | 0.87 | Tl 81% | 0.63 | 2.76 | 2.40 | 1.93 |
| 10 | 0.90 | Tl 83% | 2.09 | 1.49 | 1.58 | 1.72 |
| 11 | 0.94 | Tl 82% | −0.89 | 3.88 | 2.73 | 1.91 |
| 12 | 0.95 | Tl 83% | 0.26 | 1.20 | 1.43 | 0.96 |
| 13 | 0.98 | Tl 85% | 1.10 | 2.92 | 2.23 | 2.08 |
| 14 | 1.02 | Tl 94% | 1.89 | 4.07 | 3.54 | 3.17 |
| 15 | 1.03 | Tl 91% | 2.44 | 4.06 | 3.60 | 3.37 |
| 16 | 1.07 | Tl 88% | 1.75 | 3.41 | 1.41 | 2.19 |
| 17 | 1.13 | Tl 79% | 2.60 | 2.21 | 3.51 | 2.77 |
| 18 | 1.17 | Tl 80% | 1.80 | 2.34 | 1.46 | 1.86 |
| 19 | 1.19 | Tl 91% | 0.36 | 3.16 | 2.11 | 1.88 |
| 20 | 1.23 | Tl 71% | 0.44 | 1.97 | 1.91 | 1.44 |
| 21 | 1.29 | Tl 61% | 0.69 | 4.06 | 1.03 | 1.93 |
| 22 | 1.32 | Tl 71% | 0.87 | 3.51 | 2.80 | 2.39 |
| 23 | 1.34 | Tl 66% | 0.84 | 1.68 | 2.32 | 1.62 |
| 24 | 1.38 | Br 51% | 0.44 | 1.82 | 1.85 | 1.37 |
| 25 | 1.42 | Br 60% | 1.40 | 1.87 | 2.51 | 1.93 |
| 26 | 1.44 | Br 48% | 1.92 | 2.77 | 1.52 | 2.07 |
| 27 | 1.52 | Br 68% | 1.71 | 2.07 | 2.54 | 2.10 |
| 28 | 1.55 | Br 59% | 2.48 | 2.53 | 2.20 | 2.40 |
| 29 | 1.61 | Br 55% | 1.82 | 3.62 | 2.74 | 2.73 |
| 30 | 1.62 | Br 52% | 1.80 | 2.90 | 2.88 | 2.53 |
| 31 | 1.67 | Tl 52% | 1.64 | 3.35 | 2.44 | 2.48 |
| 32 | 1.73 | Br 56% | 1.59 | 3.32 | 2.38 | 2.43 |
| 33 | 1.82 | Tl 83% | 0.70 | 1.37 | 2.14 | 1.40 |
| 34 | 1.91 | Br 67% | 1.62 | 2.35 | 2.96 | 2.31 |
| 35 | 1.96 | Br 68% | 1.60 | 2.02 | 3.13 | 2.25 |
| 36 | 2.00 | Br 73% | 2.00 | 2.21 | 3.32 | 2.51 |
| 37 | 2.09 | Br 67% | 1.89 | 2.42 | 2.51 | 2.27 |
| 38 | 2.14 | Br 79% | 1.08 | 1.49 | 2.33 | 1.63 |
| 39 | 2.16 | Br 77% | 0.96 | 1.41 | 1.60 | 1.33 |
| 40 | 2.20 | Br 79% | 1.75 | 1.93 | 2.25 | 1.98 |
| 41 | 2.32 | Br 90% | 0.27 | 1.50 | 2.27 | 1.35 |
| 42 | 2.46 | Br 89% | 0.33 | 1.72 | 1.65 | 1.23 |
| 43 | 2.58 | Br 82% | 0.39 | 1.58 | 1.57 | 1.18 |
| 44 | 2.68 | Br 82% | 1.04 | 2.13 | 1.65 | 1.61 |
| 45 | 2.75 | Br 91% | 0.91 | 1.93 | 2.03 | 1.63 |
| 46 | 2.83 | Br 82% | 1.13 | 2.21 | 1.52 | 1.62 |
| 47 | 2.87 | Br 83% | 0.88 | 2.09 | 1.39 | 1.45 |
| 48 | 2.96 | Br 87% | 0.89 | 2.36 | 1.82 | 1.69 |
| 49 | 3.02 | Br 83% | 1.00 | 1.68 | 1.63 | 1.44 |
| 50 | 3.07 | Br 94% | 0.75 | 1.53 | 0.96 | 1.08 |
| 51 | 3.18 | Br 89% | 0.73 | 0.52 | 1.14 | 0.80 |
| 52 | 3.19 | Br 79% | 0.53 | 1.57 | 1.26 | 1.12 |
| 53 | 3.32 | Br 96% | 1.00 | 0.71 | 0.64 | 0.78 |
| 54 | 3.37 | Br 96% | 0.72 | 1.16 | 1.41 | 1.10 |
| 55 | 3.52 | Br 90% | 0.47 | 1.41 | 0.91 | 0.93 |
| 56 | 3.61 | Br 66% | 0.91 | 1.07 | 0.57 | 0.85 |
| 57 | 3.68 | Br 63% | 0.81 | 0.93 | 1.00 | 0.91 |
| 58 | 3.80 | Br 92% | 0.80 | 1.06 | 0.59 | 0.82 |
| 59 | 3.92 | Br 82% | 1.22 | 1.05 | 0.41 | 0.90 |
| 60 | 3.98 | Br 66% | 1.23 | 0.61 | 0.85 | 0.90 |
| 61 | 4.13 | Br 83% | 0.49 | 1.41 | 0.97 | 0.96 |
| 62 | 4.26 | Cl 57% | 0.56 | 1.65 | 0.47 | 0.89 |
| 63 | 4.92 | Cl 85% | 1.42 | 1.35 | 0.70 | 1.16 |
| 64 | 5.19 | Br 90% | 0.85 | 0.88 | 0.64 | 0.79 |
| 65 | 5.24 | Cl 57% | 1.12 | 0.48 | 0.22 | 0.61 |
| 66 | 5.36 | Fe 64% | −0.34 | 1.94 | 0.92 | 0.84 |
| 67 | 5.91 | Fe 74% | 1.31 | −0.04 | 0.16 | 0.48 |
| 68 | 6.18 | Br 39% | 0.51 | 0.28 | 0.39 | 0.39 |
| 69 | 6.50 | Fe 67% | 0.85 | −0.02 | 0.25 | 0.36 |
| 70 | 7.12 | Sc 78% | 0.29 | 1.27 | 0.66 | 0.74 |
| 71 | 8.84 | Sc 54% | 0.97 | 0.19 | 0.19 | 0.45 |
| 72 | 9.07 | Sc 57% | 0.31 | −0.21 | 0.64 | 0.24 |

Over the whole mesh, with the branches numbered by frequency at each wave vector:

| Branch | Range (THz) | Mean γ | Its standard deviation | Heat capacity at 300 K (k) | Mostly |
| --- | --- | --- | --- | --- | --- |
| 1 | 0.08i to 0.45 | 0.51 | 1.17 | 0.975 | Tl 68% |
| 2 | 0.11 to 0.52 | 1.39 | 1.13 | 1.000 | Tl 70% |
| 3 | 0.21 to 0.65 | 1.45 | 0.95 | 0.999 | Tl 73% |
| 4 | 0.40 to 0.71 | 1.80 | 1.20 | 0.999 | Tl 73% |
| 5 | 0.53 to 0.75 | 1.88 | 0.91 | 0.999 | Tl 75% |
| 6 | 0.60 to 0.79 | 1.71 | 0.59 | 0.999 | Tl 77% |
| 7 | 0.71 to 0.86 | 1.90 | 0.52 | 0.999 | Tl 80% |
| 8 | 0.78 to 0.88 | 1.99 | 0.46 | 0.999 | Tl 82% |
| 9 | 0.83 to 0.92 | 2.37 | 0.51 | 0.998 | Tl 82% |
| 10 | 0.87 to 0.97 | 2.52 | 0.45 | 0.998 | Tl 82% |
| 11 | 0.90 to 1.00 | 2.40 | 0.41 | 0.998 | Tl 84% |
| 12 | 0.93 to 1.02 | 2.25 | 0.49 | 0.998 | Tl 83% |
| 13 | 0.96 to 1.05 | 2.40 | 0.46 | 0.998 | Tl 85% |
| 14 | 1.00 to 1.09 | 2.52 | 0.40 | 0.998 | Tl 85% |
| 15 | 1.02 to 1.12 | 2.44 | 0.38 | 0.998 | Tl 86% |
| 16 | 1.07 to 1.14 | 2.31 | 0.32 | 0.997 | Tl 86% |
| 17 | 1.10 to 1.19 | 2.25 | 0.29 | 0.997 | Tl 83% |
| 18 | 1.13 to 1.22 | 2.11 | 0.24 | 0.997 | Tl 81% |
| 19 | 1.16 to 1.28 | 1.98 | 0.31 | 0.997 | Tl 77% |
| 20 | 1.21 to 1.31 | 1.98 | 0.26 | 0.997 | Tl 71% |
| 21 | 1.25 to 1.37 | 1.87 | 0.25 | 0.996 | Tl 66% |
| 22 | 1.29 to 1.39 | 1.85 | 0.31 | 0.996 | Tl 57% |
| 23 | 1.33 to 1.45 | 1.89 | 0.27 | 0.996 | Tl 53% |
| 24 | 1.36 to 1.50 | 1.91 | 0.23 | 0.996 | Tl 51% |
| 25 | 1.40 to 1.54 | 1.77 | 0.25 | 0.995 | Tl 49% |
| 26 | 1.44 to 1.59 | 1.84 | 0.26 | 0.995 | Tl 48% |
| 27 | 1.49 to 1.63 | 1.88 | 0.25 | 0.995 | Br 50% |
| 28 | 1.54 to 1.67 | 1.87 | 0.23 | 0.995 | Tl 48% |
| 29 | 1.57 to 1.71 | 1.99 | 0.29 | 0.994 | Br 51% |
| 30 | 1.63 to 1.77 | 2.09 | 0.24 | 0.994 | Br 57% |
| 31 | 1.68 to 1.81 | 2.13 | 0.27 | 0.994 | Br 55% |
| 32 | 1.71 to 1.88 | 2.07 | 0.26 | 0.993 | Br 57% |
| 33 | 1.78 to 1.93 | 2.18 | 0.28 | 0.993 | Br 60% |
| 34 | 1.88 to 2.00 | 2.28 | 0.18 | 0.992 | Br 67% |
| 35 | 1.96 to 2.05 | 2.36 | 0.14 | 0.991 | Br 74% |
| 36 | 1.99 to 2.08 | 2.38 | 0.23 | 0.991 | Br 71% |
| 37 | 2.08 to 2.20 | 2.01 | 0.16 | 0.990 | Br 77% |
| 38 | 2.13 to 2.26 | 1.86 | 0.15 | 0.990 | Br 80% |
| 39 | 2.15 to 2.32 | 1.55 | 0.23 | 0.989 | Br 81% |
| 40 | 2.20 to 2.40 | 1.70 | 0.21 | 0.989 | Br 79% |
| 41 | 2.31 to 2.45 | 1.39 | 0.19 | 0.988 | Br 85% |
| 42 | 2.44 to 2.54 | 1.38 | 0.11 | 0.987 | Br 86% |
| 43 | 2.53 to 2.62 | 1.38 | 0.13 | 0.986 | Br 83% |
| 44 | 2.65 to 2.73 | 1.62 | 0.07 | 0.985 | Br 81% |
| 45 | 2.73 to 2.81 | 1.56 | 0.11 | 0.984 | Br 88% |
| 46 | 2.80 to 2.90 | 1.70 | 0.08 | 0.983 | Br 82% |
| 47 | 2.84 to 2.93 | 1.65 | 0.15 | 0.982 | Br 83% |
| 48 | 2.91 to 3.02 | 1.50 | 0.19 | 0.982 | Br 84% |
| 49 | 2.99 to 3.07 | 1.22 | 0.19 | 0.981 | Br 81% |
| 50 | 3.07 to 3.15 | 1.06 | 0.12 | 0.980 | Br 86% |
| 51 | 3.11 to 3.26 | 0.99 | 0.08 | 0.979 | Br 91% |
| 52 | 3.19 to 3.32 | 1.06 | 0.06 | 0.978 | Br 85% |
| 53 | 3.30 to 3.43 | 0.99 | 0.11 | 0.976 | Br 93% |
| 54 | 3.36 to 3.50 | 0.87 | 0.07 | 0.975 | Br 90% |
| 55 | 3.50 to 3.63 | 0.95 | 0.10 | 0.974 | Br 84% |
| 56 | 3.61 to 3.67 | 0.85 | 0.07 | 0.972 | Br 73% |
| 57 | 3.66 to 3.73 | 0.83 | 0.08 | 0.971 | Br 78% |
| 58 | 3.73 to 3.83 | 0.89 | 0.05 | 0.970 | Br 85% |
| 59 | 3.80 to 3.94 | 0.88 | 0.03 | 0.969 | Br 83% |
| 60 | 3.86 to 4.01 | 0.89 | 0.04 | 0.968 | Br 60% |
| 61 | 3.98 to 4.15 | 0.93 | 0.02 | 0.966 | Br 73% |
| 62 | 4.18 to 4.35 | 0.92 | 0.03 | 0.962 | Br 54% |
| 63 | 4.82 to 4.95 | 1.11 | 0.03 | 0.951 | Cl 84% |
| 64 | 5.03 to 5.19 | 0.76 | 0.01 | 0.946 | Br 95% |
| 65 | 5.24 to 5.37 | 0.71 | 0.07 | 0.942 | Cl 38% |
| 66 | 5.37 to 5.59 | 0.76 | 0.03 | 0.938 | Fe 45% |
| 67 | 5.92 to 6.18 | 0.48 | 0.04 | 0.925 | Fe 62% |
| 68 | 6.17 to 6.21 | 0.39 | 0.04 | 0.922 | Br 36% |
| 69 | 6.36 to 6.65 | 0.29 | 0.05 | 0.915 | Fe 66% |
| 70 | 7.03 to 7.41 | 0.72 | 0.04 | 0.896 | Sc 78% |
| 71 | 8.69 to 8.93 | 0.37 | 0.06 | 0.849 | Sc 59% |
| 72 | 9.06 to 9.35 | 0.30 | 0.04 | 0.838 | Sc 53% |

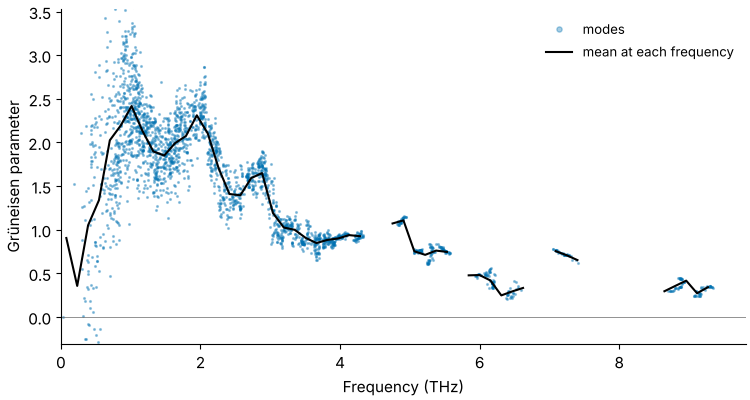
The volume Grüneisen parameters of 2,500 modes of S721 picked at random from the mesh, of which 23 lie outside the plot. A positive one softens as the crystal swells. Modes with a negative one hold 0.7% of the heat capacity at 300 K.

#### Expansion to first order

Warming at a fixed cell builds up a thermal pressure, positive in compression, whose slope with temperature is Σ c·γᵢ/V over the modes, where c is a mode's heat capacity. Letting the cell yield turns that into α = S·Σ c·γ/V. At 300 K, Cv = 2.9343 k per atom and V = 31.141 Å³ per atom, so Cv/V = 1.3009 MPa/K.

| Direction | γ, weighted by heat capacity | Thermal pressure's slope (MPa/K) | α (10⁻⁶/K) |
| --- | --- | --- | --- |
| xx | 1.084 | 1.410 | 23.53 |
| yy | 1.731 | 2.252 | 37.89 |
| zz | 1.857 | 2.416 | 36.53 |
| yz | 0.257 | 0.335 | 43.65 |
| xz | 0.037 | 0.048 | 33.73 |
| xy | −0.371 | −0.483 | −51.98 |

The first three add up to a volume coefficient of 97.9×10⁻⁶/K, and the shears are engineering strains. The tensor's principal values are −11.3, 47.6, 61.7×10⁻⁶/K. Zero-point motion alone swells the static cell by 0.49% in volume. The heat capacity at constant pressure adds T·V·α·C·α, which is 0.1679 k per atom at 300 K.

| T (K) | γ = αBV/Cv | α along a (10⁻⁶/K) | along b | along c | α volume | Volume over the static one (%) | Cp (J/(K mol of atoms)) |
| --- | --- | --- | --- | --- | --- | --- | --- |
| 30 | 1.617 | 9.53 | 17.76 | 35.55 | 51.55 | 0.562 | 10.924 |
| 40 | 1.581 | 12.67 | 22.63 | 39.39 | 63.84 | 0.620 | 13.865 |
| 50 | 1.544 | 14.97 | 25.98 | 41.72 | 72.21 | 0.688 | 16.087 |
| 75 | 1.478 | 18.49 | 30.75 | 44.45 | 83.94 | 0.885 | 19.645 |
| 100 | 1.438 | 20.37 | 33.02 | 45.51 | 89.57 | 1.103 | 21.638 |
| 125 | 1.414 | 21.47 | 34.22 | 46.02 | 92.63 | 1.331 | 22.862 |
| 150 | 1.399 | 22.16 | 34.92 | 46.31 | 94.47 | 1.565 | 23.676 |
| 200 | 1.382 | 22.93 | 35.66 | 46.60 | 96.43 | 2.043 | 24.692 |
| 250 | 1.374 | 23.32 | 36.01 | 46.73 | 97.40 | 2.528 | 25.327 |
| 300 | 1.369 | 23.54 | 36.20 | 46.81 | 97.95 | 3.016 | 25.793 |
| 350 | 1.366 | 23.68 | 36.32 | 46.85 | 98.28 | 3.507 | 26.172 |
| 400 | 1.364 | 23.77 | 36.40 | 46.88 | 98.50 | 3.999 | 26.504 |
| 450 | 1.362 | 23.84 | 36.45 | 46.91 | 98.65 | 4.492 | 26.807 |
| 500 | 1.361 | 23.88 | 36.49 | 46.92 | 98.76 | 4.985 | 27.092 |

Under 30 K the mesh is too coarse for the few modes that count. By 600 K the strain from warming has passed 1.7% in the mean or 3% in one direction, and a theory of first order gives no value.

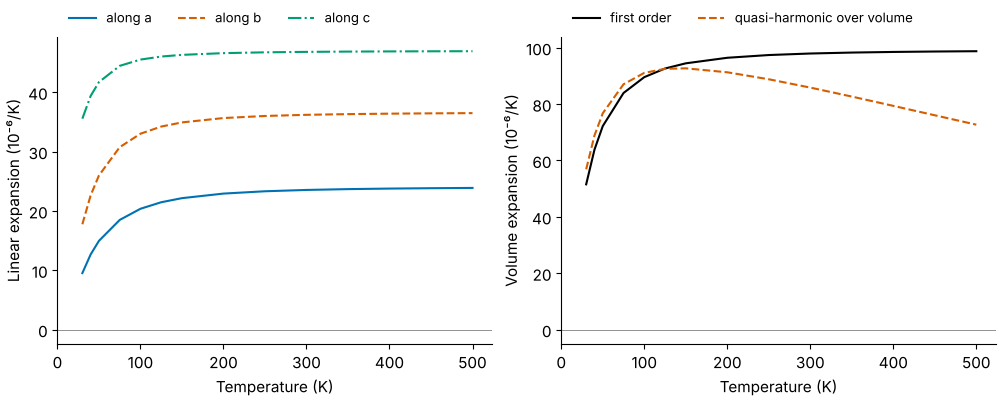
The coefficients of thermal expansion of S721, along the conventional cell's axes to first order (left) and of its volume (right). The first-order curves end before the strain from warming passes 1.7% in the mean or 3% in one direction. The quasi-harmonic curve ends where its least free energy leaves the volumes in the fit, or at 1,000 K.

#### The quasi-harmonic approximation over volume

At each of these volumes the cell's shape and the atoms were relaxed in the static potential, and the phonons were calculated again. Energies are in meV per atom, the static one being measured from the static minimum.

| Change (%) | Volume (Å³/atom) | Static energy | Static pressure (GPa) | Lowest mode (THz) | Mean (THz) | Phonons' free energy at 0 K | 300 K | 600 K | 900 K | In the fit |
| --- | --- | --- | --- | --- | --- | --- | --- | --- | --- | --- |
| −3.5 | 30.051 | 2.39 | 0.738 | 0.01 | 2.739 | 16.99 | −81.32 | −271.52 | −502.00 | yes |
| −2.0 | 30.518 | 0.75 | 0.396 | 0.05i | 2.690 | 16.68 | −83.28 | −275.40 | −507.80 | yes |
| −1.0 | 30.830 | 0.18 | 0.188 | 0.05i | 2.657 | 16.48 | −84.71 | −278.22 | −512.02 | yes |
| 0.0 | 31.141 | 0.00 | 0.000 | 0.09i | 2.629 | 16.31 | −85.74 | −280.26 | −515.05 | yes |
| 1.0 | 31.452 | 0.17 | −0.175 | 0.09i | 2.601 | 16.13 | −86.85 | −282.46 | −518.35 | yes |
| 2.0 | 31.764 | 0.67 | −0.335 | 0.05i | 2.574 | 15.97 | −87.92 | −284.59 | −521.55 | yes |
| 3.5 | 32.231 | 1.95 | −0.539 | 0.03 | 2.541 | 15.77 | −89.16 | −287.04 | −525.22 | yes |
| 5.0 | 32.698 | 3.77 | −0.708 | 0.06 | 2.509 | 15.56 | −90.57 | −289.83 | −529.40 | yes |
| 7.0 | 33.321 | 6.92 | −0.903 | 0.03 | 2.462 | 15.27 | −93.13 | −294.94 | −537.05 | no |
| 9.5 | 34.099 | 11.75 | −1.078 | 0.02i | 2.431 | 15.08 | −94.20 | −297.05 | −540.21 | no |

Modes that are imaginary or under 0.1 THz are left out of the sums, and take their entropy with them. So the fit uses the longest run of volumes round the static one in which a real lowest mode keeps a third of its frequency, the share that is left out changes by under 0.05%, the cell relaxed, and the results lie on smooth curves.

The static energy is fitted by a third-order Birch–Murnaghan curve, which gives the calculated pressures within 0.01 GPa, and the phonons' free energy by a parabola, which misses it at 300 K by at most 0.123 meV per atom. Their sum F is least at the equilibrium volume. There B = V·∂²F/∂V², α = (∂s/∂V)/B with s the entropy, and Cp = Cv + T·V·B·α².

| T (K) | Volume (Å³/atom) | B (GPa) | α volume (10⁻⁶/K) | The same to first order | Cp (J/(K mol of atoms)) |
| --- | --- | --- | --- | --- | --- |
| 0 | 31.2918 | 17.9 | 0.0 | 0.0 | 0.000 |
| 50 | 31.3586 | 17.9 | 76.8 | 72.2 | 16.125 |
| 75 | 31.4241 | 17.9 | 87.0 | 83.9 | 19.633 |
| 100 | 31.4942 | 17.8 | 91.1 | 89.6 | 21.573 |
| 125 | 31.5664 | 17.8 | 92.5 | 92.6 | 22.741 |
| 150 | 31.6398 | 17.8 | 92.7 | 94.5 | 23.496 |
| 200 | 31.7861 | 17.7 | 91.3 | 96.4 | 24.384 |
| 250 | 31.9297 | 17.8 | 88.8 | 97.4 | 24.875 |
| 300 | 32.0693 | 17.8 | 85.9 | 97.9 | 25.181 |
| 350 | 32.2043 | 17.9 | 82.7 | 98.3 | 25.386 |
| 400 | 32.3353 | 18.1 | 79.4 | 98.5 | 25.530 |
| 450 | 32.4611 | 18.2 | 76.0 | 98.7 | 25.633 |
| 500 | 32.5822 | 18.4 | 72.7 | 98.8 | 25.707 |

By 600 K the least free energy has left the volumes in the fit, and no value is given.

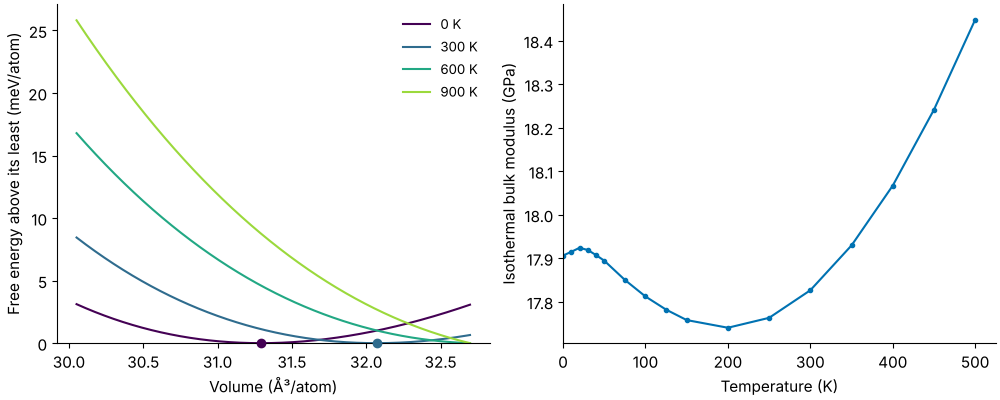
The fitted quasi-harmonic free energy of S721 against volume, each curve measured from its own lowest value, with a dot on each minimum that lies inside the range (left). The bulk modulus is the curvature at the minimum (right).

#### Error bars

The first-order calculation was repeated with a supercell of 96 atoms, a mesh of 8×6×6 and strains of ±1.0%. Its lowest mode is 0.13i THz. At 300 K the two runs give the following.

| Run | α along a (10⁻⁶/K) | along b | along c | α volume | γ = αBV/Cv | Static B (GPa) | Cp (J/(K mol of atoms)) | Entropy (J/(K mol of atoms)) |
| --- | --- | --- | --- | --- | --- | --- | --- | --- |
| Main | 23.54 | 36.20 | 46.81 | 97.95 | 1.37 | 18.18 | 25.79 | 53.07 |
| Repeated | 37.90 | 43.49 | 22.10 | 109.84 | 1.54 | 18.23 | 25.99 | 53.19 |

The fit over volume was repeated without an outer volume.

| Fit | B (GPa) | α volume (10⁻⁶/K) |
| --- | --- | --- |
| All volumes | 17.83 | 85.86 |
| Without the smallest | 17.57 | 87.32 |
| Without the largest | 19.13 | 76.63 |

| Value | Source | Arithmetic | Change |
| --- | --- | --- | --- |
| Volume expansion, first order (10⁻⁶/K) | supercell, mesh and strain | 109.84 − 97.95 | 11.89 |
| Volume expansion, first order (10⁻⁶/K) | the two theories | 85.86 − 97.95 | −12.09 |
| Volume expansion, quasi-harmonic over volume (10⁻⁶/K) | the two theories | 97.95 − 85.86 | 12.09 |
| Volume expansion, quasi-harmonic over volume (10⁻⁶/K) | the fit's range | 76.63 − 85.86 | −9.23 |
| Grüneisen parameter, αBV/Cv | supercell, mesh and strain | 1.54 − 1.37 | 0.17 |
| Grüneisen parameter, αBV/Cv | the two theories | −12.09 × 0.0140, which is BV/Cv in 10⁶ K | −0.17 |
| Cp (J/(K mol of atoms)) | supercell, mesh and strain | 25.99 − 25.79 | 0.20 |
| Cp (J/(K mol of atoms)) | the expansion's bar | 2 × 16.96/120.59 × 1.40, which is Cp − Cv; 120.59 is the sum of the principal expansions without their signs | 0.39 |
| Vibrational entropy (J/(K mol of atoms)) | supercell, mesh and strain | 53.19 − 53.07 | 0.12 |
| Static bulk modulus (GPa) | supercell, mesh and strain | 18.23 − 18.18 | 0.05 |
| Bulk modulus, quasi-harmonic over volume (GPa) | the fit's range | 19.13 − 17.83 | 1.30 |

A value's bar is the root of the sum of the squares of its changes, and at least one in the last place that is printed.

### The polymorph's values

| At 300 K | Value | Error bar | The bar covers |
| --- | --- | --- | --- |
| Volume expansion, first order (10⁻⁶/K) | 97.9 | ±17.0 | supercell, mesh and strain; the two theories |
| Volume expansion, quasi-harmonic over volume (10⁻⁶/K) | 85.9 | ±15.2 | the two theories; the fit's range |
| Grüneisen parameter, αBV/Cv | 1.37 | ±0.24 | supercell, mesh and strain; the two theories |
| Cp (J/(K mol of atoms)) | 25.79 | ±0.44 | supercell, mesh and strain; the expansion's bar |
| Vibrational entropy (J/(K mol of atoms)) | 53.07 | ±0.12 | supercell, mesh and strain |
| Static bulk modulus (GPa) | 18.2 | ±0.1 | supercell, mesh and strain |
| Bulk modulus, quasi-harmonic over volume (GPa) | 17.8 | ±1.3 | the fit's range |
| Cp (J/(g K)) | 0.224 | ±0.004 | supercell, mesh and strain; the expansion's bar |
| Debye temperature of the hot limit, from the mean square frequency (K) | 201 | not calculated | nothing |

The linear expansion of S721 at 300 K, to first order and in 10⁻⁶/K, is:

| Run | Along a | Along b | Along c | Least principal value | Middle | Greatest |
| --- | --- | --- | --- | --- | --- | --- |
| Main | 23.5 | 36.2 | 46.8 | −11.3 | 47.6 | 61.7 |
| Repeated with other settings | 37.9 | 43.5 | 22.1 | −4.5 | 35.0 | 79.4 |

As a test, six supercells were drawn from the harmonic phonons' own distribution of displacements, with zero-point motion. This is the rms force that the harmonic constants miss in them, as a share of the whole, at the first of 100, 300 and 600 K where it passes 40%. A large share need not shift an element's mean frequency much.

| T (K) | All atoms of S721 | Cl | Sc | Fe | Br | Tl |
| --- | --- | --- | --- | --- | --- | --- |
| 300 | 47% | 36% | 27% | 38% | 46% | 62% |

No bar covers anharmonicity beyond the quasi-harmonic level or the functional's error. Over all directions, the two runs' linear expansions of S721 differ by up to 49.4 × 10⁻⁶/K, or 68% of the range of the main run's principal values, so the anisotropy isn't resolved. With the force constants interpolated between the supercell's own wave vectors, S721 has imaginary modes down to 0.12i THz, which are left out of any sum that meets them. At q = (0, 0, −1/3) in the conventional cell's reciprocal axes, interpolation gives 0.12i THz, and a supercell that holds that wave vector gives 0.19 THz. So that mode is an artefact of the interpolation. The potential has no spins, so magnetic order, its heat capacity and its coupling to the lattice are left out. In S721 47% of the rms force at 300 K isn't harmonic, so its values at that temperature and above are rough. No separate long-range electric term is added to the phonons, so the splitting of longitudinal from transverse optical modes is missing at Γ and rough near it. Values above room temperature assume that the phase survives.

The route over volume fits a parabola to the phonons' free energy and entropy. On the same volumes, other polynomials give:

| T (K) | Fit | Volume expansion (10⁻⁶/K) | Bulk modulus (GPa) |
| --- | --- | --- | --- |
| 300 | Parabola, as above | 85.9 | 17.8 |
| 300 | Cubic | 93.7 | 16.4 |
| 300 | Quartic | 93.7 | 15.7 |
| 400 | Parabola, as above | 79.4 | 18.1 |
| 400 | Cubic | 97.2 | 15.2 |
| 400 | Quartic | 212.3 | 7.1 |



The quasi-harmonic bulk modulus rises on warming here, which is suspect. The scan over volume keeps the shape of least static energy at each volume, and not that of least free energy. In another structure, where that was tested by freeing all six strains, it had left the expansion above 300 K too low. So the quasi-harmonic values are rough, most of all when hot.

Further known sources of error: the form of the fit or interpolation.

## Thermal conductivity of the lattice of polymorph S721

The phonons here are calculated in the learned interatomic potential that was used for the structure search.

Phonons carry heat in two ways. Each mode travels as a particle until it is scattered, which gives κ = Σ c·v·v·τ/V from its heat capacity c, group velocity v and lifetime τ. Where branches lie closer together than their widths, heat also passes between them like a wave. That second part, the coherence, comes from the terms of the Green–Kubo formula that join two different branches at one wave vector, each weighted by a Lorentzian of their difference in frequency with the sum of their widths. It is negligible in simple crystals, but its share grows with temperature, and it can dominate in large or soft cells. Both need the modes' widths, and so the cubic part of the energy.

### Polymorph S721

The structure (24 atoms in the primitive cell) is at rest in the potential, and its harmonic constants come from a supercell of 192 atoms.

#### How anharmonic it is

Six supercells were drawn at each temperature from the harmonic phonons' own distribution of displacements, with zero-point motion and without modes under 0.3 THz. The measure is the rms of the force that the harmonic constants miss, over the rms of the whole force. Perturbation theory is taken here to be rough where that passes 0.4.

| T (K) | All atoms | Cl | Sc | Fe | Br | Tl |
| --- | --- | --- | --- | --- | --- | --- |
| 100 | 0.232 | 0.196 | 0.182 | 0.212 | 0.244 | 0.296 |
| 300 | 0.470 | 0.359 | 0.266 | 0.385 | 0.464 | 0.620 |
| 600 | 0.659 | 0.523 | 0.489 | 0.549 | 0.656 | 0.769 |

#### Third-order force constants

Each atom of the primitive cell was moved by ±0.03 Å along each axis, together with each atom within 6.78 Å of it, in a supercell of 120 atoms. That took 38,592 supercells. From the force F on a third atom, Φ = −[F(+,+) − F(+,−) − F(−,+) + F(−,−)]/(4h²), where h is the step. The constants were kept for the 24,426 ordered sets of three atoms, the first in the primitive cell, that all lie within that range of one another. They should not depend on the order of the three, and averaging over the orders changed them by 4.91%. They should also sum to zero over any one atom, since moving the whole crystal costs nothing. The cut-off breaks that rule slightly, and restoring it changed them by 1.99%.

#### Widths

A mode decays into two others, or merges with one, at a rate given by the golden rule, and its width is that rate over 2π. The sum runs over a mesh of 240 wave vectors, of which 122 are distinct, with tetrahedra for the conservation of energy. Natural isotopes add a width that doesn't depend on temperature. Widths here are full widths in THz, and a lifetime is τ = 1/(2π × width). These are the optical modes at Γ. The rule fails for a mode that is wider than its frequency, and overstates the isotopes' width in a flat branch. No separate long-range electric term is added to the phonons, so the splitting of longitudinal from transverse optical modes is missing at Γ and rough near it.

| Mode | THz | Width at 100 K | 300 K | 600 K | From isotopes | Lifetime at 300 K (ps) |
| --- | --- | --- | --- | --- | --- | --- |
| 4 | 0.40 | overdamped | overdamped | overdamped | 0.0000 | overdamped |
| 5 | 0.56 | 0.3125 | overdamped | overdamped | 0.0000 | overdamped |
| 6 | 0.69 | 0.0504 | 0.1540 | 0.3086 | 0.0000 | 1.03 |
| 7 | 0.75 | 0.1020 | 0.3081 | 0.6167 | 0.0000 | 0.517 |
| 8 | 0.83 | 0.0656 | 0.1987 | 0.3977 | 0.0000 | 0.801 |
| 9 | 0.87 | 0.0436 | 0.1340 | 0.2686 | 0.0000 | 1.19 |
| 10 | 0.90 | 0.1899 | 0.5723 | overdamped | 0.0000 | 0.278 |
| 11 | 0.94 | 0.1322 | 0.4011 | 0.8030 | 0.0000 | 0.397 |
| 12 | 0.95 | 0.1183 | 0.3589 | 0.7186 | 0.0000 | 0.443 |
| 13 | 0.98 | 0.0346 | 0.1069 | 0.2144 | 0.0000 | 1.49 |
| 14 | 1.02 | 0.0508 | 0.1556 | 0.3118 | 0.0001 | 1.02 |
| 15 | 1.03 | 0.0686 | 0.2096 | 0.4199 | 0.0001 | 0.759 |
| 16 | 1.07 | 0.0422 | 0.1303 | 0.2614 | 0.0000 | 1.22 |
| 17 | 1.13 | 0.0527 | 0.1616 | 0.3238 | 0.0001 | 0.985 |
| 18 | 1.17 | 0.0629 | 0.1927 | 0.3863 | 0.0001 | 0.826 |
| 19 | 1.19 | 0.1019 | 0.3089 | 0.6184 | 0.0001 | 0.515 |
| 20 | 1.23 | 0.0785 | 0.2399 | 0.4807 | 0.0001 | 0.663 |
| 21 | 1.29 | 0.0782 | 0.2378 | 0.4762 | 0.0001 | 0.669 |
| 22 | 1.32 | 0.1323 | 0.4001 | 0.8008 | 0.0001 | 0.398 |
| 23 | 1.34 | 0.0637 | 0.1952 | 0.3912 | 0.0002 | 0.814 |
| 24 | 1.38 | 0.0702 | 0.2142 | 0.4292 | 0.0001 | 0.742 |
| 25 | 1.42 | 0.1645 | 0.4958 | 0.9920 | 0.0004 | 0.321 |
| 26 | 1.44 | 0.0816 | 0.2475 | 0.4956 | 0.0002 | 0.642 |
| 27 | 1.52 | 0.0854 | 0.2595 | 0.5198 | 0.0002 | 0.613 |
| 28 | 1.55 | 0.1192 | 0.3600 | 0.7205 | 0.0005 | 0.441 |
| 29 | 1.61 | 0.0932 | 0.2845 | 0.5701 | 0.0001 | 0.559 |
| 30 | 1.62 | 0.0696 | 0.2141 | 0.4292 | 0.0002 | 0.743 |
| 31 | 1.67 | 0.0876 | 0.2658 | 0.5322 | 0.0002 | 0.598 |
| 32 | 1.73 | 0.0694 | 0.2114 | 0.4235 | 0.0003 | 0.752 |
| 33 | 1.82 | 0.0662 | 0.2010 | 0.4025 | 0.0001 | 0.791 |
| 34 | 1.91 | 0.0899 | 0.2724 | 0.5454 | 0.0004 | 0.583 |
| 35 | 1.96 | 0.0934 | 0.2841 | 0.5690 | 0.0002 | 0.560 |
| 36 | 2.00 | 0.0747 | 0.2273 | 0.4554 | 0.0006 | 0.698 |
| 37 | 2.09 | 0.0784 | 0.2384 | 0.4775 | 0.0001 | 0.667 |
| 38 | 2.14 | 0.0883 | 0.2673 | 0.5351 | 0.0022 | 0.591 |
| 39 | 2.16 | 0.0890 | 0.2690 | 0.5385 | 0.0010 | 0.589 |
| 40 | 2.20 | 0.0948 | 0.2864 | 0.5733 | 0.0011 | 0.554 |
| 41 | 2.32 | 0.1058 | 0.3162 | 0.6322 | 0.0011 | 0.502 |
| 42 | 2.46 | 0.1033 | 0.3109 | 0.6222 | 0.0010 | 0.510 |
| 43 | 2.58 | 0.1121 | 0.3405 | 0.6822 | 0.0022 | 0.464 |
| 44 | 2.68 | 0.1157 | 0.3462 | 0.6923 | 0.0047 | 0.454 |
| 45 | 2.75 | 0.0956 | 0.2882 | 0.5768 | 0.0042 | 0.544 |
| 46 | 2.83 | 0.1075 | 0.3221 | 0.6443 | 0.0031 | 0.489 |
| 47 | 2.87 | 0.0734 | 0.2224 | 0.4455 | 0.0024 | 0.708 |
| 48 | 2.96 | 0.0791 | 0.2404 | 0.4819 | 0.0029 | 0.654 |
| 49 | 3.02 | 0.0709 | 0.2149 | 0.4308 | 0.0025 | 0.732 |
| 50 | 3.07 | 0.0750 | 0.2248 | 0.4497 | 0.0000 | 0.708 |
| 51 | 3.18 | 0.0756 | 0.2238 | 0.4471 | 0.0009 | 0.708 |
| 52 | 3.19 | 0.1135 | 0.3368 | 0.6731 | 0.0006 | 0.472 |
| 53 | 3.32 | 0.0684 | 0.2181 | 0.4394 | 0.0028 | 0.720 |
| 54 | 3.37 | 0.0788 | 0.2321 | 0.4635 | 0.0036 | 0.675 |
| 55 | 3.52 | 0.0656 | 0.1964 | 0.3930 | 0.0053 | 0.789 |
| 56 | 3.61 | 0.0753 | 0.2235 | 0.4466 | 0.0014 | 0.708 |
| 57 | 3.68 | 0.0872 | 0.2574 | 0.5141 | 0.0131 | 0.588 |
| 58 | 3.80 | 0.0820 | 0.2390 | 0.4768 | 0.0044 | 0.654 |
| 59 | 3.92 | 0.0655 | 0.1938 | 0.3872 | 0.0110 | 0.777 |
| 60 | 3.98 | 0.0738 | 0.2160 | 0.4312 | 0.0064 | 0.715 |
| 61 | 4.13 | 0.0545 | 0.1626 | 0.3251 | 0.0007 | 0.975 |
| 62 | 4.26 | 0.1085 | 0.3156 | 0.6295 | 0.0261 | 0.466 |
| 63 | 4.92 | 0.1157 | 0.3302 | 0.6573 | 0.0585 | 0.409 |
| 64 | 5.19 | 0.0730 | 0.2149 | 0.4293 | 0.0000 | 0.741 |
| 65 | 5.24 | 0.0660 | 0.1928 | 0.3851 | 0.0070 | 0.797 |
| 66 | 5.36 | 0.0655 | 0.1831 | 0.3637 | 0.0005 | 0.867 |
| 67 | 5.91 | 0.1133 | 0.3085 | 0.6108 | 0.0000 | 0.516 |
| 68 | 6.18 | 0.0675 | 0.2251 | 0.4573 | 0.0412 | 0.598 |
| 69 | 6.50 | 0.1093 | 0.2986 | 0.5914 | 0.0122 | 0.512 |
| 70 | 7.12 | 0.0385 | 0.1022 | 0.2017 | 0.0007 | 1.55 |
| 71 | 8.84 | 0.0164 | 0.0449 | 0.0891 | 0.0200 | 2.45 |
| 72 | 9.07 | 0.0844 | 0.2006 | 0.3904 | 0.0424 | 0.655 |

Over the whole mesh at 300 K, with the branches numbered by frequency and the means weighted by heat capacity:

| Branch | Mean THz | Heat capacity (kJ/(m³ K)) | Mean speed (km/s) | Mean width (THz) | Particle conductivity (mW/(m K)) |
| --- | --- | --- | --- | --- | --- |
| 1 | 0.34 | 18.1 | 0.493 | overdamped | 1.7 |
| 2 | 0.42 | 18.4 | 0.443 | 0.2665 | 3.8 |
| 3 | 0.52 | 18.4 | 0.465 | 0.4296 | 1.4 |
| 4 | 0.60 | 18.5 | 0.449 | 0.4687 | 1.1 |
| 5 | 0.67 | 18.5 | 0.341 | 0.4180 | 0.6 |
| 6 | 0.73 | 18.5 | 0.313 | 0.3641 | 0.4 |
| 7 | 0.79 | 18.4 | 0.237 | 0.3032 | 0.4 |
| 8 | 0.83 | 18.4 | 0.208 | 0.2530 | 0.2 |
| 9 | 0.87 | 18.4 | 0.207 | 0.2330 | 0.3 |
| 10 | 0.92 | 18.4 | 0.210 | 0.2039 | 0.3 |
| 11 | 0.95 | 18.4 | 0.184 | 0.2261 | 0.2 |
| 12 | 0.98 | 18.4 | 0.174 | 0.2929 | 0.2 |
| 13 | 1.01 | 18.4 | 0.170 | 0.2365 | 0.2 |
| 14 | 1.04 | 18.4 | 0.169 | 0.2410 | 0.2 |
| 15 | 1.07 | 18.4 | 0.159 | 0.2186 | 0.1 |
| 16 | 1.10 | 18.4 | 0.137 | 0.1822 | 0.1 |
| 17 | 1.14 | 18.4 | 0.167 | 0.1768 | 0.2 |
| 18 | 1.18 | 18.4 | 0.184 | 0.1705 | 0.3 |
| 19 | 1.22 | 18.4 | 0.211 | 0.2008 | 0.3 |
| 20 | 1.26 | 18.4 | 0.203 | 0.2093 | 0.3 |
| 21 | 1.30 | 18.4 | 0.212 | 0.2462 | 0.2 |
| 22 | 1.34 | 18.4 | 0.173 | 0.3397 | 0.1 |
| 23 | 1.39 | 18.4 | 0.201 | 0.2928 | 0.2 |
| 24 | 1.43 | 18.4 | 0.217 | 0.3092 | 0.2 |
| 25 | 1.46 | 18.4 | 0.194 | 0.3203 | 0.2 |
| 26 | 1.51 | 18.4 | 0.256 | 0.2758 | 0.3 |
| 27 | 1.56 | 18.4 | 0.201 | 0.2677 | 0.2 |
| 28 | 1.60 | 18.4 | 0.228 | 0.2614 | 0.3 |
| 29 | 1.65 | 18.4 | 0.222 | 0.2591 | 0.2 |
| 30 | 1.69 | 18.4 | 0.196 | 0.2598 | 0.2 |
| 31 | 1.74 | 18.4 | 0.200 | 0.2764 | 0.2 |
| 32 | 1.79 | 18.3 | 0.226 | 0.2964 | 0.2 |
| 33 | 1.86 | 18.3 | 0.274 | 0.2770 | 0.4 |
| 34 | 1.93 | 18.3 | 0.245 | 0.2701 | 0.3 |
| 35 | 2.01 | 18.3 | 0.164 | 0.2829 | 0.1 |
| 36 | 2.05 | 18.3 | 0.143 | 0.3001 | 0.1 |
| 37 | 2.14 | 18.3 | 0.149 | 0.2795 | 0.1 |
| 38 | 2.19 | 18.3 | 0.186 | 0.2846 | 0.1 |
| 39 | 2.24 | 18.3 | 0.224 | 0.2853 | 0.2 |
| 40 | 2.29 | 18.3 | 0.275 | 0.2899 | 0.3 |
| 41 | 2.38 | 18.3 | 0.294 | 0.2883 | 0.4 |
| 42 | 2.49 | 18.2 | 0.177 | 0.3055 | 0.1 |
| 43 | 2.57 | 18.2 | 0.166 | 0.3215 | 0.1 |
| 44 | 2.68 | 18.2 | 0.137 | 0.3404 | 0.1 |
| 45 | 2.76 | 18.2 | 0.126 | 0.3039 | 0.1 |
| 46 | 2.84 | 18.2 | 0.151 | 0.2932 | 0.1 |
| 47 | 2.89 | 18.1 | 0.144 | 0.2692 | 0.1 |
| 48 | 2.95 | 18.1 | 0.163 | 0.2544 | 0.1 |
| 49 | 3.03 | 18.1 | 0.135 | 0.2424 | 0.1 |
| 50 | 3.10 | 18.1 | 0.143 | 0.2419 | 0.1 |
| 51 | 3.18 | 18.1 | 0.194 | 0.2396 | 0.2 |
| 52 | 3.26 | 18.1 | 0.187 | 0.2828 | 0.1 |
| 53 | 3.37 | 18.0 | 0.220 | 0.2110 | 0.3 |
| 54 | 3.45 | 18.0 | 0.190 | 0.2048 | 0.2 |
| 55 | 3.55 | 18.0 | 0.189 | 0.2189 | 0.2 |
| 56 | 3.64 | 18.0 | 0.133 | 0.2354 | 0.1 |
| 57 | 3.69 | 17.9 | 0.109 | 0.2335 | 0.1 |
| 58 | 3.77 | 17.9 | 0.144 | 0.2682 | 0.1 |
| 59 | 3.87 | 17.9 | 0.180 | 0.1969 | 0.2 |
| 60 | 3.94 | 17.9 | 0.207 | 0.2485 | 0.2 |
| 61 | 4.06 | 17.8 | 0.250 | 0.2076 | 0.3 |
| 62 | 4.27 | 17.8 | 0.278 | 0.2636 | 0.3 |
| 63 | 4.88 | 17.6 | 0.159 | 0.3687 | 0.1 |
| 64 | 5.10 | 17.5 | 0.189 | 0.2329 | 0.2 |
| 65 | 5.30 | 17.4 | 0.179 | 0.2253 | 0.2 |
| 66 | 5.50 | 17.3 | 0.326 | 0.1980 | 0.6 |
| 67 | 6.07 | 17.1 | 0.384 | 0.2720 | 0.6 |
| 68 | 6.19 | 17.0 | 0.075 | 0.2840 | 0.0 |
| 69 | 6.47 | 16.9 | 0.407 | 0.2668 | 0.6 |
| 70 | 7.20 | 16.6 | 0.469 | 0.0974 | 2.4 |
| 71 | 8.83 | 15.7 | 0.373 | 0.1179 | 1.4 |
| 72 | 9.19 | 15.5 | 0.410 | 0.2767 | 0.6 |

The heat capacity comes to 1.30 MJ/(m³ K), and the last column to 0.0266 W/(m K). The mean mode moves at 0.22 km/s. Weighted by the particle conductivity, the median speed is 0.50 km/s, the median lifetime 0.82 ps and the median mean free path 0.35 nm.

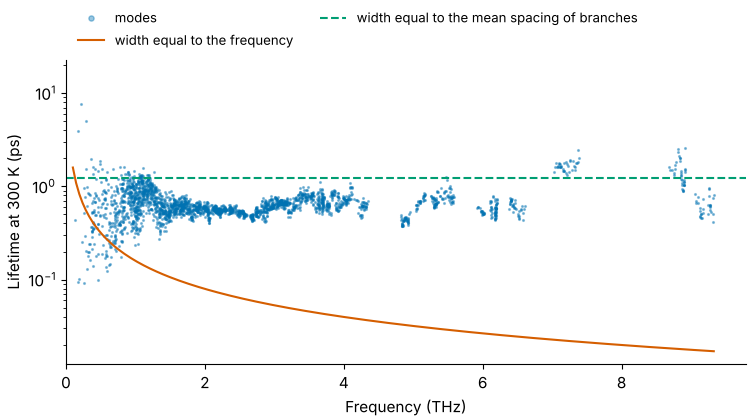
The lifetimes at 300 K of 2,500 modes of S721, picked at random from the mesh's distinct wave vectors. Modes below the dashed line overlap their neighbours, as do some above it where branches crowd. Below the solid line a mode would hardly oscillate, and 52 of those drawn lie there.

#### The conductivity

Conductivities are in W/(m K). x, y and z are the Cartesian axes in which the conventional cell's unit vectors are a = (1.000, 0.000, 0.000), b = (0.032, 0.999, 0.000), c = (0.055, 0.213, 0.976).

| T (K) | xx | yy | zz | yz | xz | xy | Mean as particles | Mean between branches | Mean in total | Width ÷ frequency, capped at 100%, mean by heat capacity |
| --- | --- | --- | --- | --- | --- | --- | --- | --- | --- | --- |
| 50 | 0.185 | 0.183 | 0.178 | 0.002 | 0.008 | −0.019 | 0.105 | 0.077 | 0.182 | 4.1% |
| 100 | 0.169 | 0.176 | 0.171 | −0.001 | 0.007 | −0.015 | 0.064 | 0.108 | 0.172 | 6.9% |
| 150 | 0.162 | 0.172 | 0.168 | −0.001 | 0.007 | −0.013 | 0.048 | 0.120 | 0.168 | 9.6% |
| 200 | 0.158 | 0.169 | 0.166 | −0.001 | 0.006 | −0.012 | 0.038 | 0.127 | 0.164 | 12.3% |
| 300 | 0.153 | 0.165 | 0.164 | 0.000 | 0.006 | −0.011 | 0.027 | 0.134 | 0.161 | 17.4% |
| 400 | 0.150 | 0.162 | 0.164 | 0.001 | 0.006 | −0.010 | 0.020 | 0.139 | 0.159 | 22.2% |
| 500 | 0.149 | 0.161 | 0.164 | 0.002 | 0.006 | −0.009 | 0.017 | 0.141 | 0.158 | 26.8% |
| 600 | 0.148 | 0.160 | 0.164 | 0.003 | 0.006 | −0.009 | 0.014 | 0.143 | 0.157 | 31.1% |
| 750 | 0.147 | 0.158 | 0.164 | 0.003 | 0.006 | −0.008 | 0.011 | 0.145 | 0.156 | 37.2% |
| 900 | 0.147 | 0.157 | 0.164 | 0.004 | 0.006 | −0.007 | 0.009 | 0.146 | 0.156 | 42.9% |

At 300 K the principal values are 0.145, 0.165 and 0.172, and the terms between branches give 83% of the mean. From 300 to 600 K the mean goes as T to the power −0.03, where particles with a classical heat capacity would give −1. The value at 50 K hangs on few modes, and is the least sure.

With the heat capacity C, the mean conductivity gives the diffusivity κ/C, which sets how fast a change of temperature spreads, and the effusivity √(κC), which sets how much heat a surface takes up.

| T (K) | κ (W/(m K)) | C (MJ/(m³ K)) | Diffusivity (mm²/s) | Effusivity (W √s/(m² K)) |
| --- | --- | --- | --- | --- |
| 100 | 0.172 | 1.13 | 0.152 | 440 |
| 300 | 0.161 | 1.30 | 0.124 | 460 |
| 600 | 0.157 | 1.32 | 0.119 | 460 |

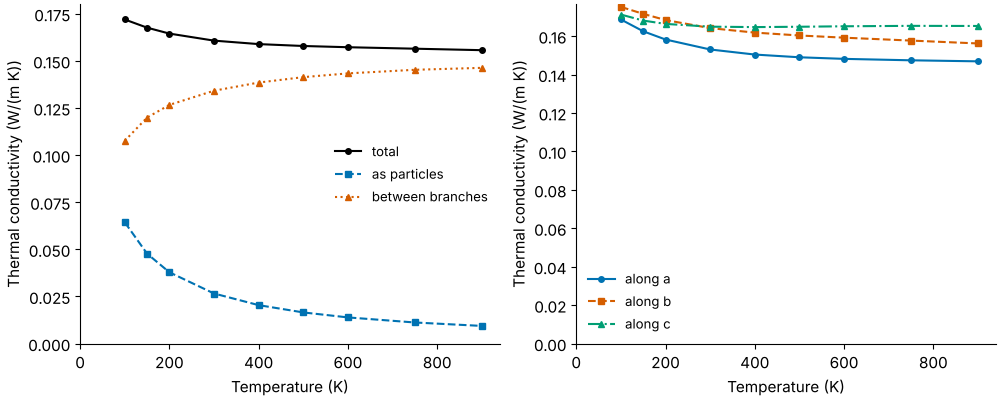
The lattice's thermal conductivity of S721, from the first run (on a mesh, with Lorentzian lines), as the mean over directions with its two parts (left), and in total along the conventional cell's axes (right).

#### Which phonons carry it

| Frequency (THz) | Particle conductivity at 300 K (mW/(m K)) |
| --- | --- |
| 0.00 to 0.47 | 5.9 |
| 0.47 to 0.94 | 4.4 |
| 0.94 to 1.40 | 2.5 |
| 1.40 to 1.87 | 2.2 |
| 1.87 to 2.34 | 1.3 |
| 2.34 to 2.81 | 0.8 |
| 2.81 to 3.27 | 0.7 |
| 3.27 to 3.74 | 1.0 |
| 3.74 to 4.21 | 0.8 |
| 4.21 to 4.68 | 0.3 |
| 4.68 to 5.14 | 0.2 |
| 5.14 to 5.61 | 0.8 |
| 5.61 to 6.08 | 0.3 |
| 6.08 to 6.55 | 0.9 |
| 6.55 to 7.01 | 0.1 |
| 7.01 to 7.48 | 2.4 |
| 7.48 to 7.95 | 0.0 |
| 7.95 to 8.42 | 0.0 |
| 8.42 to 8.88 | 1.2 |
| 8.88 to 9.35 | 0.9 |

| Mean free path up to (nm) | Share of the particle conductivity |
| --- | --- |
| 0.060 | 1.0% |
| 0.12 | 9.5% |
| 0.24 | 33.8% |
| 0.48 | 58.0% |
| 0.96 | 71.3% |
| 1.9 | 85.6% |
| 3.9 | 88.2% |
| 7.7 | 92.5% |

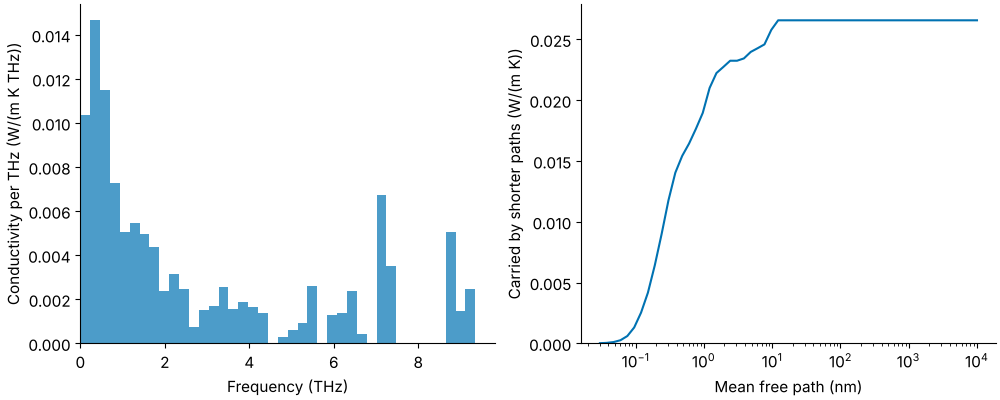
Which phonons of S721 carry the particle part of the conductivity at 300 K, by frequency (left) and accumulated over mean free path (right). Half of it comes from under 1.5 THz, and half from paths shorter than 0.35 nm.

Walls a distance L apart add a rate of about v/L to each mode. This is the mean conductivity with them, taking the terms between branches as unchanged, beside that of an isotopically pure crystal.

| T (K) | Large crystal | L = 10 nm | L = 30 nm | L = 100 nm | L = 1,000 nm | No isotopes |
| --- | --- | --- | --- | --- | --- | --- |
| 100 | 0.172 | 0.159 | 0.165 | 0.169 | 0.172 | 0.174 |
| 300 | 0.161 | 0.158 | 0.160 | 0.160 | 0.161 | 0.162 |
| 600 | 0.157 | 0.156 | 0.157 | 0.157 | 0.157 | 0.158 |

#### Convergence

At 300 K, as means over directions in W/(m K):

| Run | Wave vectors | Range of the constants (Å) | As particles | Between branches | Total |
| --- | --- | --- | --- | --- | --- |
| Main | 240 | 6.78 | 0.027 | 0.134 | 0.161 |
| Coarser mesh | 96 | 6.78 | 0.025 | 0.134 | 0.159 |
| Coarser mesh and shorter range | 96 | 5.57 | 0.029 | 0.133 | 0.162 |

The runs' differences give an error bar on the mean at 300 K. Where the finer mesh gives more, what a mesh misses is taken to go as its spacing.

| Source | Arithmetic | Change (W/(m K)) |
| --- | --- | --- |
| Mesh, carried on to an endless one | (0.161 − 0.159)/(∛(240/96) − 1) | 0.006 |
| Range of the constants | 0.162 − 0.159 | 0.003 |

The root of the sum of their squares is 0.007 W/(m K).

A finite mesh misses the longest sound waves, and relaxation times treat collisions that keep the crystal momentum as if they resisted the flow. Both tend to make the value too low, and leaving out four-phonon scattering and defects makes it too high.

### The polymorph's values

At 300 K the mean is 0.161 ± 0.007 W/(m K). That bar is the mean's alone, and covers the mesh and the range of the third-order constants, but those constants weren't tested against DFT for S721. It doesn't cover the harmonic supercell's size, four-phonon scattering, the shift of frequencies with temperature or defects, which may matter more.

At 300 K S721 conducts 0.153, 0.164 and 0.165 W/(m K) along its conventional axes a, b and c. Half of its particle part comes from mean free paths under 0.35 nm, and grains of 30 nm would bring the mean down to 0.160 W/(m K).

The formula for the coherence counts beating within one layer, chain or molecular unit as flow, even where no force joins that unit to the next. So it can overstate the conductivity across weak bonds, and with it the mean, which the bar doesn't cover. In S721 the modes' widths at 300 K average 17% of their frequencies, counting none as over 100%, and modes wider than their frequency hold 2.2% of the heat capacity. The theory takes the widths to be small, so the value is far rougher than its bar. With the force constants interpolated between the supercell's own wave vectors, S721 has imaginary modes down to 0.12i THz, which are left out of any sum that meets them. At q = (0, 0, −1/3) in the conventional cell's reciprocal axes, interpolation gives 0.12i THz, and a supercell that holds that wave vector gives 0.19 THz. So that mode is an artefact of the interpolation. The potential has no spins, so magnetic order, its heat capacity and its coupling to the lattice are left out. In S721 47% of the rms force at 300 K isn't harmonic, so its values at that temperature and above are rough. No separate long-range electric term is added to the phonons, so the splitting of longitudinal from transverse optical modes is missing at Γ and rough near it. The values are for a perfect crystal, and assume that the phase survives at each temperature.

The terms between branches here have Lorentzian lines, which overstate the pairs of modes that lie far apart in frequency. A rough test took the modes as damped oscillators instead, with 16 wave vectors, a small supercell and the widths found before. At 300 K it lowers the mean conductivity of S721 by 13%, or 14% in the worst direction. So the values with Lorentzians are probably too high by about that much, which their bars don't cover.

Further known sources of error: the Lorentzian lines, which overstate the terms between branches.

## Inelastic neutron scattering of polymorph S721

The phonons here are calculated in the learned interatomic potential that was used for the structure search.

A neutron that creates a phonon loses that phonon's energy, so the scattering at each momentum transfer Q maps the spectrum. For one mode of angular frequency ω and eigenvector e, the strength is |Σ b·exp(−Q·U·Q/2)·(Q·e)/√m|²·(n + 1)·ħ/(2ω). Σ runs over the primitive cell's N atoms, b is the natural element's coherent scattering length in pymatgen's table, U the atom's mean square displacement, m its mass and n the mode's occupation. The dynamical matrix is taken at Q with the atoms' positions in its phases, so e already holds the phase factor through which the atoms interfere. S(Q, E) is the sum of the strengths in an energy bin, averaged over the directions of Q, and divided by N and by the bin's width. Modes under 0.1 THz are left out.

### Polymorph S721

The phonons are the learned potential's, from a supercell of 192 atoms. In each of 40 shells of Q, 0.25 1/Å thick, 100 vectors were drawn at random. The table gives S(Q, E) in thousandths of fm² per meV and atom, averaged over ranges of Q in 1/Å. Empty rows are skipped. Below the optical modes the scattering comes from few of the vectors, and is the least sure. Warming fills the low modes, but its thermal factor also weakens every one-phonon line, so the warm spectrum can lie under the cold one at high energies.

| Energy (meV) | 20 K, Q 0 to 2 | 20 K, Q 2 to 4 | 20 K, Q 4 to 6 | 20 K, Q 6 to 8 | 20 K, Q 8 to 10 | 300 K, Q 2 to 10 |
| --- | --- | --- | --- | --- | --- | --- |
| 0.0 to 1.0 | 4.8 | 68.8 | 143.0 | 423.7 | 583.1 | 810.6 |
| 1.0 to 2.0 | 22.2 | 260.3 | 727.6 | 1151.6 | 1766.1 | 1910.2 |
| 2.0 to 3.0 | 19.1 | 219.3 | 512.6 | 870.4 | 1387.4 | 1252.3 |
| 3.0 to 4.0 | 24.7 | 219.5 | 568.2 | 988.7 | 1425.8 | 1162.2 |
| 4.0 to 5.0 | 23.2 | 201.6 | 514.1 | 920.7 | 1314.0 | 904.3 |
| 5.0 to 6.0 | 19.1 | 145.5 | 358.6 | 633.7 | 899.2 | 572.4 |
| 6.0 to 7.0 | 18.2 | 133.4 | 319.8 | 570.4 | 782.0 | 482.9 |
| 7.0 to 8.0 | 12.4 | 91.7 | 222.9 | 378.5 | 555.6 | 326.9 |
| 8.0 to 9.0 | 11.3 | 84.9 | 200.2 | 336.8 | 522.1 | 275.3 |
| 9.0 to 10.1 | 8.5 | 63.9 | 157.8 | 277.1 | 406.3 | 194.7 |
| 10.1 to 11.1 | 6.0 | 40.4 | 102.8 | 171.4 | 261.7 | 114.4 |
| 11.1 to 12.1 | 9.6 | 69.5 | 173.7 | 309.3 | 405.1 | 187.7 |
| 12.1 to 13.1 | 7.1 | 57.4 | 147.0 | 259.0 | 379.9 | 156.1 |
| 13.1 to 14.1 | 5.1 | 38.5 | 96.2 | 169.2 | 253.6 | 100.4 |
| 14.1 to 15.1 | 4.8 | 38.4 | 103.1 | 172.7 | 261.8 | 100.7 |
| 15.1 to 16.1 | 6.4 | 47.0 | 116.9 | 212.0 | 318.1 | 113.5 |
| 16.1 to 17.1 | 5.5 | 39.6 | 104.2 | 175.8 | 258.6 | 92.6 |
| 17.1 to 18.1 | 3.4 | 21.6 | 54.9 | 97.2 | 131.6 | 47.8 |
| 19.1 to 20.1 | 2.3 | 12.2 | 31.4 | 56.3 | 72.6 | 23.9 |
| 20.1 to 21.1 | 3.6 | 20.9 | 50.8 | 92.6 | 130.8 | 41.6 |
| 21.1 to 22.1 | 3.1 | 26.7 | 65.6 | 113.1 | 173.6 | 58.7 |
| 22.1 to 23.1 | 3.0 | 19.1 | 52.6 | 91.2 | 129.7 | 46.1 |
| 24.1 to 25.1 | 1.2 | 5.6 | 17.2 | 27.3 | 39.8 | 13.3 |
| 25.1 to 26.1 | 4.1 | 28.7 | 68.6 | 125.3 | 196.4 | 58.8 |
| 26.1 to 27.1 | 2.5 | 11.7 | 30.7 | 57.4 | 86.2 | 25.5 |
| 27.1 to 28.1 | 0.2 | 1.2 | 2.7 | 6.9 | 8.0 | 2.6 |
| 28.1 to 29.1 | 0.2 | 0.3 | 0.4 | 0.8 | 2.5 | 0.5 |
| 29.1 to 30.2 | 3.2 | 18.9 | 50.7 | 94.6 | 141.6 | 44.6 |
| 30.2 to 31.2 | 0.8 | 4.0 | 11.3 | 19.4 | 30.7 | 9.3 |
| 35.2 to 36.2 | 0.9 | 3.5 | 9.4 | 20.0 | 28.5 | 7.6 |
| 36.2 to 37.2 | 3.9 | 15.2 | 43.3 | 84.3 | 111.4 | 31.6 |
| 37.2 to 38.2 | 3.2 | 12.5 | 34.2 | 61.9 | 94.4 | 23.9 |
| 38.2 to 39.2 | 1.4 | 5.6 | 17.5 | 34.2 | 45.9 | 11.9 |

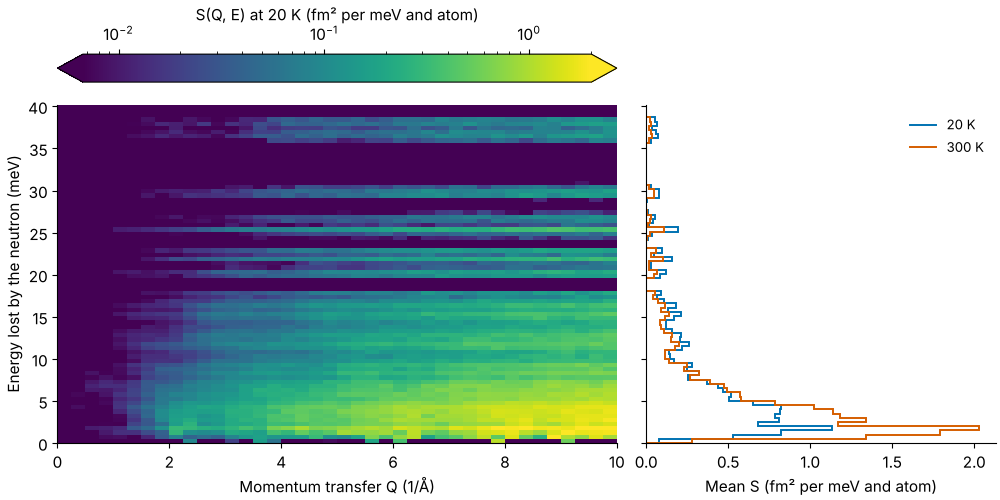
The coherent one-phonon scattering by a powder of S721 at 20 K (left, on a logarithmic scale), and its mean over Q from 2 to 10 1/Å at two temperatures (right). The speckle comes from sampling 100 vectors in each shell of Q.

These are the peaks of the mean spectrum at 20 K. A peak is a bin, 0.50 meV wide, that stands over three combined standard errors above the dip between it and any higher one. The search starts after the first bin that lies wholly above 0.1 THz, and at most the ten highest are listed.

| Energy (meV) | THz | S (fm² per meV and atom) | Standard error of S over ten batches of directions |
| --- | --- | --- | --- |
| 1.8 | 0.43 | 1.1338 | ±0.0239 |
| 4.3 | 1.03 | 0.8233 | ±0.0072 |
| 8.3 | 2.01 | 0.3212 | ±0.0057 |
| 9.3 | 2.25 | 0.2814 | ±0.0045 |
| 11.8 | 2.86 | 0.2624 | ±0.0043 |
| 15.3 | 3.71 | 0.2126 | ±0.0038 |
| 16.3 | 3.95 | 0.1797 | ±0.0029 |
| 20.4 | 4.92 | 0.1183 | ±0.0048 |
| 21.9 | 5.29 | 0.1597 | ±0.0029 |
| 25.4 | 6.14 | 0.1914 | ±0.0042 |

### Limits

As a test, six supercells were drawn from the harmonic phonons' own distribution of displacements, with zero-point motion. This is the rms force that the harmonic constants miss in them, as a share of the whole, at the first of 100, 300 and 600 K where it passes 40%. A large share need not shift an element's mean frequency much.

| T (K) | All atoms of S721 | Cl | Sc | Fe | Br | Tl |
| --- | --- | --- | --- | --- | --- | --- |
| 300 | 47% | 36% | 27% | 38% | 46% | 62% |

The bars cover the sampling alone. Incoherent scattering, absorption, scattering by several phonons and the modes' widths are left out, as is which Q and E an instrument can reach. With the force constants interpolated between the supercell's own wave vectors, S721 has imaginary modes down to 0.12i THz, which are left out of any sum that meets them. At q = (0, 0, −1/3) in the conventional cell's reciprocal axes, interpolation gives 0.12i THz, and a supercell that holds that wave vector gives 0.19 THz. So that mode is an artefact of the interpolation. In S721 47% of the rms force at 300 K isn't harmonic, so its values at that temperature and above are rough. No separate long-range electric term is added to the phonons, so the splitting of longitudinal from transverse optical modes is missing at Γ and rough near it. The potential has no spins, and magnetic scattering is left out.

## Powder patterns and thermal motion of polymorph S721

DFT here is VASP in r²SCAN+rVV10.

The phonons here are calculated in the learned interatomic potential that was used for the structure search.

A powder pattern is how a laboratory would recognise the phase. The lines' places follow from the cell by Bragg's law, λ = 2d sin θ, and their strengths from the structure factor F = Σ f·exp(−2π² g·U·g)·exp(2πi g·r), summed over the atoms. Here g is the reciprocal vector of length 1/d, r an atom's place, U its tensor of mean square displacements, and f its scattering strength. For X-rays f starts at the atomic number and falls with sin θ/λ, and for neutrons it's a fixed length, which doesn't grow with the atomic number. Both come from standard tables for neutral, natural atoms. The wavelength is set to λ = 1.5406 Å (copper Kα₁) throughout.

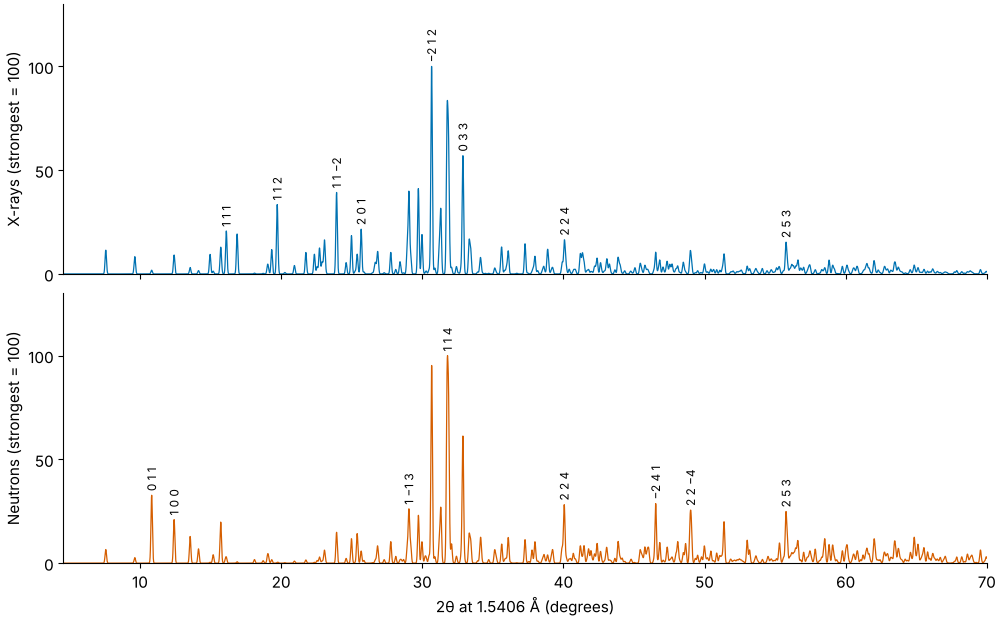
The calculated powder pattern of S721, for X-rays (top) and neutrons (bottom). Lines are given a full width of 0.12°, and some strong peaks are labelled, in the conventional cell of S721, by the reflection that adds the most at their top.

### Polymorph S721

DFT's static cell, in P1, has a = 7.085, b = 9.317 and c = 11.829 Å, with α = 77.5°, β = 86.6° and γ = 88.1°. The thermal strain comes from the learned potential's phonons in twelve strained cells. To first order it is the elastic compliance times Σ E·γ/V, where E is a mode's energy with its zero-point part, γ its Grüneisen tensor and V the volume. At 300 K that gives 0.74%, 1.11% and 1.41% along a, b and c. The cell then has a = 7.138, b = 9.421 and c = 11.996 Å, with α = 76.9°, β = 86.3° and γ = 89.0°, which is 3.0% larger in volume. The fractional coordinates are left as DFT's.

#### Thermal motion

An atom of mass m has U = Σ E·e·e*/(m·ω²), averaged over the mesh's wave vectors and summed over the branches, where E is a mode's energy with its zero-point part and e the atom's part of its eigenvector. These come from the learned potential's harmonic phonons, on a mesh of 12×8×6. A finite mesh misses a little of the longest waves' motion. At 300 K the distinct sites have the following, in Å², with B = 8π²U for the mean.

| Element and Wyckoff letter | x | y | z | Least U | Middle | Greatest | Mean U | B |
| --- | --- | --- | --- | --- | --- | --- | --- | --- |
| Cl a | 0.9944 | 0.8412 | 0.3529 | 0.0208 | 0.0296 | 0.0381 | 0.0295 | 2.33 |
| Cl a | 0.1230 | 0.7399 | 0.1000 | 0.0204 | 0.0293 | 0.0403 | 0.0300 | 2.37 |
| Sc a | 0.3012 | 0.7794 | 0.2635 | 0.0190 | 0.0202 | 0.0230 | 0.0207 | 1.64 |
| Fe a | 0.9240 | 0.2209 | 0.7401 | 0.0203 | 0.0209 | 0.0251 | 0.0221 | 1.75 |
| Br a | 0.7476 | 0.1915 | 0.5696 | 0.0232 | 0.0337 | 0.0421 | 0.0330 | 2.60 |
| Br a | 0.2380 | 0.1540 | 0.6466 | 0.0204 | 0.0288 | 0.0368 | 0.0287 | 2.26 |
| Br a | 0.4782 | 0.8065 | 0.4491 | 0.0221 | 0.0385 | 0.0438 | 0.0348 | 2.75 |
| Br a | 0.1209 | 0.2665 | 0.9061 | 0.0208 | 0.0262 | 0.0343 | 0.0271 | 2.14 |
| Br a | 0.6092 | 0.7252 | 0.1362 | 0.0197 | 0.0241 | 0.0291 | 0.0243 | 1.92 |
| Br a | 0.6371 | 0.2813 | 0.8643 | 0.0190 | 0.0255 | 0.0302 | 0.0249 | 1.97 |
| Br a | 0.8795 | 0.9493 | 0.8374 | 0.0180 | 0.0259 | 0.0512 | 0.0317 | 2.50 |
| Br a | 0.3590 | 0.0633 | 0.1729 | 0.0183 | 0.0296 | 0.0486 | 0.0322 | 2.54 |
| Br a | 0.9492 | 0.5005 | 0.6472 | 0.0183 | 0.0285 | 0.0405 | 0.0291 | 2.30 |
| Br a | 0.2877 | 0.4888 | 0.3551 | 0.0183 | 0.0304 | 0.0423 | 0.0303 | 2.39 |
| Br a | 0.8563 | 0.3462 | 0.1799 | 0.0232 | 0.0369 | 0.1590 | 0.0730 | 5.77 |
| Br a | 0.3442 | 0.6646 | 0.8224 | 0.0231 | 0.0348 | 0.0946 | 0.0508 | 4.01 |
| Tl a | 0.1002 | 0.8340 | 0.6192 | 0.0279 | 0.0305 | 0.0889 | 0.0491 | 3.88 |
| Tl a | 0.0942 | 0.1663 | 0.3800 | 0.0281 | 0.0306 | 0.0828 | 0.0472 | 3.72 |
| Tl a | 0.4355 | 0.4656 | 0.6369 | 0.0334 | 0.0342 | 0.0472 | 0.0383 | 3.02 |
| Tl a | 0.7908 | 0.5402 | 0.3734 | 0.0316 | 0.0348 | 0.0450 | 0.0372 | 2.93 |
| Tl a | 0.8871 | 0.5676 | 0.9230 | 0.0322 | 0.0447 | 0.0820 | 0.0530 | 4.18 |
| Tl a | 0.3736 | 0.4422 | 0.0803 | 0.0328 | 0.0448 | 0.1040 | 0.0606 | 4.78 |
| Tl a | 0.8458 | 0.0402 | 0.0976 | 0.0319 | 0.0340 | 0.0433 | 0.0364 | 2.87 |
| Tl a | 0.3925 | 0.9635 | 0.9067 | 0.0302 | 0.0350 | 0.0479 | 0.0377 | 2.98 |

| T (K) | Mean U of Cl | Mean U of Sc | Mean U of Fe | Mean U of Br | Mean U of Tl |
| --- | --- | --- | --- | --- | --- |
| 0 | 0.0042 | 0.0025 | 0.0025 | 0.0032 | 0.0026 |
| 100 | 0.0108 | 0.0076 | 0.0079 | 0.0121 | 0.0151 |
| 200 | 0.0201 | 0.0140 | 0.0149 | 0.0235 | 0.0300 |
| 300 | 0.0298 | 0.0207 | 0.0221 | 0.0350 | 0.0449 |
| 400 | 0.0395 | 0.0274 | 0.0293 | 0.0466 | 0.0599 |
| 600 | 0.0590 | 0.0410 | 0.0438 | 0.0697 | 0.0897 |
| 900 | 0.0883 | 0.0614 | 0.0657 | 0.1045 | 0.1346 |

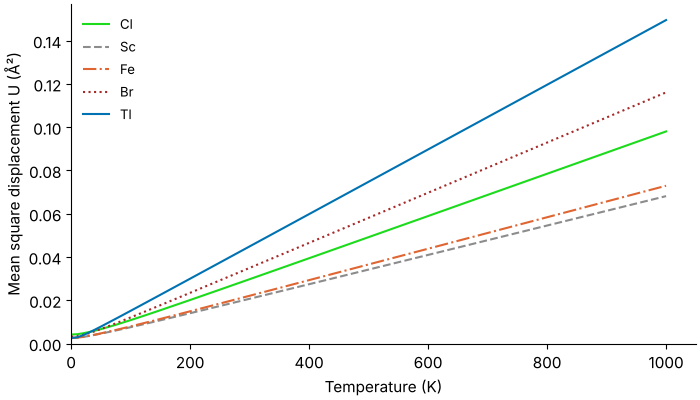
The harmonic mean square displacement along one direction in S721, averaged over directions and over each element's atoms. What remains at 0 K is zero-point motion.

#### The strongest X-ray line, worked through

For −2 1 2, d = 2.9122 Å, so 2θ = 30.68° and sin θ/λ = 0.1717 per Å. Each element's sum is over its atoms in the calculated cell of 24, and holds their phases and thermal factors.

| Element | f (electrons) | Sum, real part | Imaginary part |
| --- | --- | --- | --- |
| Cl | 12.88 | −1.212 | −1.218 |
| Sc | 15.97 | −0.271 | −0.914 |
| Fe | 21.04 | 0.574 | −0.758 |
| Br | 29.05 | 2.483 | −7.936 |
| Tl | 71.11 | 0.857 | −4.629 |

Adding f times each sum gives |F| = 618.7 electrons. The line's strength is |F|² times the number of equivalent reflections, 2, times the Lorentz and polarisation factor (1 + cos²2θ)/(sin²θ·cos θ) = 25.8. Neutrons have the same form without the factor 1 + cos²2θ.

#### Lines

From 2θ = 3.1° to 70°, 426 distinct reflections reach 1% of the strongest for X-rays or for neutrons. These are the 150 strongest. Reflections that overlap are listed apart.

| h k l | d (Å) | 2θ (°) | Equivalents | X-ray F (electrons) | X-ray strength (strongest = 100) | Neutron F (fm) | Neutron strength (strongest = 100) |
| --- | --- | --- | --- | --- | --- | --- | --- |
| 0 0 1 | 11.6599 | 7.58 | 2 | 66.4 | 20.3 | 10.0 | 9.8 |
| 0 1 0 | 9.1749 | 9.63 | 2 | 72.2 | 14.8 | 8.1 | 4.0 |
| 0 1 1 | 8.1644 | 10.83 | 2 | 37.7 | 3.2 | 31.8 | 48.8 |
| 1 0 0 | 7.1224 | 12.42 | 2 | 97.5 | 16.2 | 29.1 | 31.3 |
| 0 1 −1 | 6.5277 | 13.55 | 2 | 62.2 | 5.5 | 24.9 | 19.2 |
| 1 0 1 | 6.2556 | 14.15 | 2 | 47.0 | 2.9 | 19.0 | 10.3 |
| 1 0 −1 | 5.9150 | 14.97 | 2 | 119.8 | 16.7 | 4.9 | 0.6 |
| 0 0 2 | 5.8300 | 15.19 | 2 | 46.0 | 2.4 | 15.6 | 6.0 |
| 1 1 0 | 5.6336 | 15.72 | 2 | 137.0 | 19.8 | 34.7 | 27.8 |
| 1 1 1 | 5.4951 | 16.12 | 2 | 191.0 | 36.5 | 13.0 | 3.7 |
| −1 1 1 | 5.2477 | 16.88 | 2 | 193.6 | 34.1 | 7.1 | 1.0 |
| 1 0 2 | 4.6571 | 19.04 | 2 | 101.1 | 7.3 | 17.7 | 5.0 |
| 0 2 0 | 4.5874 | 19.33 | 2 | 173.8 | 20.8 | 12.7 | 2.5 |
| 1 1 2 | 4.4976 | 19.72 | 2 | 298.5 | 58.9 | 5.2 | 0.4 |
| −1 1 2 | 4.2386 | 20.94 | 2 | 111.3 | 7.2 | 10.5 | 1.5 |
| 0 2 2 | 4.0822 | 21.75 | 2 | 184.3 | 18.3 | 13.6 | 2.3 |
| 0 2 −1 | 3.9734 | 22.36 | 2 | 181.7 | 16.8 | 7.2 | 0.6 |
| 1 2 1 | 3.9394 | 22.55 | 2 | 111.5 | 6.2 | 12.9 | 1.9 |
| 0 1 3 | 3.9109 | 22.72 | 2 | 211.7 | 22.1 | 19.8 | 4.4 |
| 1 −1 2 | 3.8768 | 22.92 | 2 | 127.8 | 7.9 | 9.9 | 1.1 |
| 1 −2 0 | 3.8519 | 23.07 | 2 | 238.0 | 27.0 | 28.3 | 8.8 |
| 1 1 −2 | 3.7159 | 23.93 | 2 | 396.8 | 69.7 | 46.6 | 22.2 |
| 1 2 2 | 3.6149 | 24.61 | 2 | 152.5 | 9.7 | 18.8 | 3.4 |
| 2 0 0 | 3.5612 | 24.98 | 2 | 284.6 | 32.7 | 43.3 | 17.6 |
| 1 0 3 | 3.5056 | 25.39 | 2 | 201.3 | 15.8 | 47.9 | 20.8 |
| 2 0 1 | 3.4673 | 25.67 | 2 | 309.1 | 36.5 | 31.1 | 8.6 |
| −1 1 3 | 3.3386 | 26.68 | 2 | 154.1 | 8.4 | 16.4 | 2.2 |
| 2 −1 0 | 3.3168 | 26.86 | 2 | 172.2 | 10.3 | 20.7 | 3.5 |
| −2 1 1 | 3.2100 | 27.77 | 2 | 238.4 | 18.4 | 44.9 | 15.4 |
| 2 −1 1 | 3.1708 | 28.12 | 2 | 110.4 | 3.8 | 25.5 | 4.9 |
| 0 3 1 | 3.1377 | 28.42 | 2 | 183.3 | 10.3 | 16.6 | 2.0 |
| 2 1 −1 | 3.0834 | 28.93 | 2 | 260.7 | 20.1 | 38.2 | 10.3 |
| 1 −1 3 | 3.0710 | 29.05 | 2 | 482.2 | 68.2 | 73.0 | 37.5 |
| 0 3 0 | 3.0583 | 29.18 | 2 | 227.2 | 15.0 | 44.5 | 13.8 |
| 1 −2 2 | 3.0052 | 29.70 | 2 | 314.7 | 27.7 | 35.2 | 8.4 |
| 0 3 2 | 3.0023 | 29.73 | 2 | 415.1 | 48.1 | 63.4 | 27.0 |
| −1 2 3 | 2.9782 | 29.98 | 2 | 347.1 | 33.1 | 42.0 | 11.7 |
| 1 2 −2 | 2.9305 | 30.48 | 2 | 115.9 | 3.6 | 28.3 | 5.1 |
| 0 0 4 | 2.9150 | 30.65 | 2 | 570.2 | 85.1 | 86.3 | 47.4 |
| −2 1 2 | 2.9122 | 30.68 | 2 | 618.7 | 100.0 | 125.5 | 100.0 |
| 1 3 1 | 2.8926 | 30.89 | 2 | 139.5 | 5.0 | 27.2 | 4.7 |
| 2 2 1 | 2.8642 | 31.20 | 2 | 296.3 | 22.1 | 48.0 | 14.2 |
| 2 −1 2 | 2.8544 | 31.31 | 2 | 460.2 | 52.9 | 77.4 | 36.6 |
| 2 2 0 | 2.8168 | 31.74 | 2 | 543.1 | 71.6 | 87.3 | 45.4 |
| 1 1 4 | 2.8149 | 31.76 | 2 | 355.5 | 30.6 | 93.6 | 52.1 |
| 1 3 0 | 2.8130 | 31.79 | 2 | 352.5 | 30.1 | 76.1 | 34.4 |
| 2 −2 0 | 2.8093 | 31.83 | 2 | 313.1 | 23.7 | 39.9 | 9.4 |
| 0 3 −1 | 2.8064 | 31.86 | 2 | 546.7 | 72.0 | 120.3 | 85.6 |
| 1 3 2 | 2.8020 | 31.91 | 2 | 269.2 | 17.4 | 50.4 | 15.0 |
| −2 2 1 | 2.7883 | 32.07 | 2 | 153.0 | 5.6 | 48.5 | 13.8 |
| 0 2 4 | 2.7593 | 32.42 | 2 | 153.4 | 5.5 | 23.6 | 3.2 |
| 2 1 −2 | 2.7266 | 32.82 | 2 | 155.5 | 5.5 | 38.6 | 8.3 |
| 2 1 3 | 2.7219 | 32.88 | 2 | 360.5 | 29.2 | 79.0 | 34.8 |
| 0 3 3 | 2.7215 | 32.88 | 2 | 554.5 | 69.1 | 96.9 | 52.3 |
| −1 1 4 | 2.6872 | 33.32 | 2 | 343.1 | 25.7 | 58.6 | 18.7 |
| 0 2 −3 | 2.6811 | 33.39 | 2 | 192.3 | 8.0 | 32.2 | 5.6 |
| 2 −2 1 | 2.6774 | 33.44 | 2 | 263.4 | 15.0 | 46.3 | 11.6 |
| 2 2 −1 | 2.6272 | 34.10 | 2 | 176.6 | 6.5 | 25.0 | 3.3 |
| −2 2 2 | 2.6238 | 34.14 | 2 | 167.7 | 5.8 | 39.9 | 8.3 |
| 1 −3 1 | 2.6223 | 34.17 | 2 | 112.6 | 2.6 | 32.8 | 5.6 |
| −2 1 3 | 2.5525 | 35.13 | 2 | 154.3 | 4.6 | 42.9 | 9.1 |
| −1 2 4 | 2.5215 | 35.58 | 2 | 181.1 | 6.2 | 9.5 | 0.4 |
| 2 2 3 | 2.5178 | 35.63 | 2 | 319.1 | 19.2 | 52.9 | 13.5 |
| 2 −1 3 | 2.4944 | 35.97 | 2 | 179.1 | 5.9 | 16.9 | 1.4 |
| 0 3 −2 | 2.4865 | 36.09 | 2 | 324.8 | 19.4 | 62.5 | 18.3 |
| 1 1 −4 | 2.4099 | 37.28 | 2 | 388.5 | 25.8 | 61.8 | 16.9 |
| −2 2 3 | 2.3797 | 37.77 | 2 | 95.4 | 1.5 | 46.3 | 9.3 |
| 2 2 −2 | 2.3673 | 37.98 | 2 | 248.8 | 10.2 | 53.3 | 12.2 |
| 1 1 5 | 2.3146 | 38.88 | 2 | 326.3 | 16.6 | 36.3 | 5.4 |
| 1 3 4 | 2.3112 | 38.94 | 2 | 188.4 | 5.5 | 10.4 | 0.4 |
| 0 4 0 | 2.2937 | 39.25 | 2 | 173.9 | 4.6 | 45.5 | 8.3 |
| 1 0 5 | 2.2586 | 39.88 | 2 | 113.8 | 1.9 | 42.7 | 7.1 |
| −2 3 2 | 2.2567 | 39.92 | 2 | 199.6 | 5.9 | 8.4 | 0.3 |
| 3 −1 1 | 2.2553 | 39.94 | 2 | 136.5 | 2.7 | 35.6 | 4.9 |
| 2 2 4 | 2.2488 | 40.06 | 2 | 394.7 | 22.7 | 94.5 | 34.7 |
| 1 4 1 | 2.2453 | 40.13 | 2 | 254.0 | 9.4 | 8.1 | 0.3 |
| −2 1 4 | 2.2153 | 40.70 | 2 | 112.9 | 1.8 | 41.2 | 6.4 |
| 2 3 −1 | 2.1908 | 41.17 | 2 | 193.3 | 5.1 | 34.1 | 4.3 |
| −1 4 2 | 2.1889 | 41.21 | 2 | 262.6 | 9.4 | 46.5 | 8.0 |
| 1 −4 0 | 2.1815 | 41.35 | 2 | 339.1 | 15.6 | 28.8 | 3.1 |
| 1 0 −5 | 2.1761 | 41.46 | 2 | 225.2 | 6.8 | 37.9 | 5.2 |
| 0 3 −3 | 2.1759 | 41.47 | 2 | 139.6 | 2.6 | 43.9 | 7.0 |
| 0 4 −1 | 2.1599 | 41.79 | 2 | 162.9 | 3.5 | 52.1 | 9.8 |
| 3 0 −2 | 2.1520 | 41.95 | 2 | 113.4 | 1.7 | 48.6 | 8.4 |
| 3 −1 2 | 2.1400 | 42.19 | 2 | 179.6 | 4.2 | 37.6 | 5.0 |
| 1 4 3 | 2.1305 | 42.39 | 2 | 306.5 | 12.1 | 62.0 | 13.5 |
| −2 2 4 | 2.1193 | 42.63 | 2 | 267.5 | 9.1 | 48.0 | 8.0 |
| 2 2 −3 | 2.1002 | 43.03 | 2 | 179.8 | 4.0 | 43.5 | 6.5 |
| 0 3 5 | 2.0975 | 43.09 | 2 | 288.9 | 10.3 | 43.9 | 6.6 |
| 3 1 3 | 2.0901 | 43.25 | 2 | 214.5 | 5.7 | 14.7 | 0.7 |
| 2 −3 2 | 2.0627 | 43.86 | 2 | 228.0 | 6.2 | 25.2 | 2.1 |
| 1 3 −3 | 2.0619 | 43.87 | 2 | 206.6 | 5.1 | 30.9 | 3.2 |
| 1 4 −1 | 2.0617 | 43.88 | 2 | 128.5 | 2.0 | 53.9 | 9.6 |
| 3 −2 1 | 2.0553 | 44.02 | 2 | 214.0 | 5.4 | 30.7 | 3.1 |
| 2 0 5 | 2.0097 | 45.08 | 2 | 205.0 | 4.7 | 1.9 | 0.0 |
| 0 1 6 | 1.9949 | 45.43 | 2 | 217.2 | 5.2 | 48.5 | 7.3 |
| 2 2 5 | 1.9903 | 45.54 | 2 | 175.7 | 3.4 | 40.3 | 5.0 |
| 3 −1 3 | 1.9810 | 45.77 | 2 | 204.1 | 4.5 | 43.1 | 5.7 |
| −1 3 5 | 1.9809 | 45.77 | 2 | 134.8 | 2.0 | 40.6 | 5.1 |
| −3 1 3 | 1.9738 | 45.94 | 2 | 152.0 | 2.5 | 51.4 | 8.1 |
| 2 4 2 | 1.9697 | 46.04 | 2 | 82.4 | 0.7 | 55.4 | 9.3 |
| −2 4 1 | 1.9498 | 46.54 | 2 | 412.5 | 17.7 | 117.1 | 40.9 |
| −1 4 4 | 1.9384 | 46.83 | 2 | 239.1 | 5.9 | 48.1 | 6.8 |
| 2 −2 4 | 1.9384 | 46.83 | 2 | 224.9 | 5.2 | 50.6 | 7.6 |
| 1 2 6 | 1.9175 | 47.37 | 2 | 236.0 | 5.6 | 48.1 | 6.7 |
| 0 2 −5 | 1.9113 | 47.53 | 2 | 235.5 | 5.5 | 17.1 | 0.8 |
| 0 3 −4 | 1.9055 | 47.69 | 2 | 221.0 | 4.8 | 28.6 | 2.3 |
| 3 3 2 | 1.8949 | 47.97 | 2 | 202.9 | 4.0 | 46.9 | 6.3 |
| 3 2 −2 | 1.8903 | 48.10 | 2 | 251.1 | 6.1 | 65.8 | 12.2 |
| −3 3 1 | 1.8755 | 48.50 | 2 | 238.3 | 5.4 | 48.4 | 6.5 |
| 1 −2 5 | 1.8697 | 48.66 | 2 | 129.0 | 1.6 | 70.9 | 13.9 |
| 2 2 −4 | 1.8579 | 48.99 | 2 | 391.8 | 14.2 | 88.9 | 21.7 |
| −1 2 6 | 1.8554 | 49.06 | 2 | 239.3 | 5.3 | 85.0 | 19.7 |
| 0 3 6 | 1.8395 | 49.51 | 2 | 168.5 | 2.6 | 45.7 | 5.6 |
| 2 4 4 | 1.8075 | 50.45 | 2 | 34.2 | 0.1 | 45.7 | 5.5 |
| 2 1 −5 | 1.7939 | 50.86 | 2 | 206.0 | 3.6 | 53.1 | 7.2 |
| 4 0 1 | 1.7769 | 51.38 | 2 | 409.7 | 14.0 | 105.1 | 28.0 |
| 4 1 2 | 1.7257 | 53.02 | 2 | 292.9 | 6.6 | 82.6 | 16.4 |
| 2 −2 5 | 1.7206 | 53.19 | 2 | 233.5 | 4.2 | 61.8 | 9.1 |
| 2 −1 6 | 1.6599 | 55.30 | 2 | 233.4 | 3.8 | 56.9 | 7.3 |
| 2 5 3 | 1.6471 | 55.77 | 2 | 469.1 | 15.2 | 113.5 | 28.5 |
| 0 5 −2 | 1.6468 | 55.78 | 2 | 313.3 | 6.8 | 19.9 | 0.9 |
| −2 5 2 | 1.6444 | 55.87 | 2 | 270.0 | 5.0 | 73.8 | 12.0 |
| 4 1 −2 | 1.6288 | 56.45 | 2 | 243.1 | 4.0 | 47.8 | 5.0 |
| 0 3 7 | 1.6256 | 56.57 | 2 | 221.5 | 3.3 | 56.6 | 6.9 |
| −1 2 7 | 1.6240 | 56.63 | 2 | 385.9 | 9.9 | 73.2 | 11.6 |
| −2 4 5 | 1.6138 | 57.02 | 2 | 273.6 | 4.9 | 55.9 | 6.7 |
| 1 −4 4 | 1.6023 | 57.47 | 2 | 312.9 | 6.3 | 60.6 | 7.8 |
| 3 2 −4 | 1.5928 | 57.84 | 2 | 146.2 | 1.4 | 58.9 | 7.3 |
| 0 1 −7 | 1.5773 | 58.46 | 2 | 123.6 | 0.9 | 47.7 | 4.7 |
| −1 5 5 | 1.5757 | 58.53 | 2 | 257.4 | 4.1 | 81.7 | 13.7 |
| 2 5 −1 | 1.5684 | 58.83 | 2 | 383.3 | 9.0 | 69.2 | 9.8 |
| 0 6 1 | 1.5625 | 59.08 | 2 | 329.5 | 6.6 | 64.4 | 8.4 |
| 2 −3 5 | 1.5458 | 59.78 | 2 | 261.4 | 4.0 | 54.9 | 6.0 |
| 4 3 0 | 1.5406 | 60.00 | 2 | 137.6 | 1.1 | 59.9 | 7.1 |
| −4 2 3 | 1.5383 | 60.10 | 2 | 241.7 | 3.4 | 52.1 | 5.4 |
| 3 −4 2 | 1.5381 | 60.11 | 2 | 140.0 | 1.1 | 48.8 | 4.7 |
| 4 −2 3 | 1.5127 | 61.23 | 2 | 138.1 | 1.1 | 53.1 | 5.4 |
| −4 3 2 | 1.5085 | 61.41 | 2 | 289.1 | 4.6 | 55.3 | 5.8 |
| 1 4 7 | 1.5063 | 61.51 | 2 | 379.0 | 7.9 | 70.7 | 9.5 |
| 2 −5 2 | 1.5035 | 61.64 | 2 | 272.5 | 4.1 | 50.2 | 4.8 |
| 1 6 0 | 1.4959 | 61.99 | 2 | 341.7 | 6.4 | 65.3 | 8.0 |
| 4 3 −1 | 1.4950 | 62.03 | 2 | 296.0 | 4.8 | 62.7 | 7.4 |
| 4 −3 2 | 1.4648 | 63.45 | 2 | 282.5 | 4.1 | 76.5 | 10.7 |
| 0 2 −7 | 1.4630 | 63.54 | 2 | 318.8 | 5.2 | 61.1 | 6.8 |
| 1 6 −1 | 1.4417 | 64.59 | 2 | 174.5 | 1.5 | 58.5 | 6.1 |
| 0 6 5 | 1.4366 | 64.85 | 2 | 369.1 | 6.7 | 97.7 | 16.9 |
| 4 4 1 | 1.4308 | 65.15 | 2 | 222.4 | 2.4 | 61.0 | 6.5 |
| 3 2 7 | 1.4231 | 65.54 | 2 | 269.6 | 3.5 | 75.6 | 10.0 |
| 1 1 −8 | 1.3506 | 69.55 | 2 | 285.5 | 3.5 | 75.8 | 9.2 |

### Limits

As a test, six supercells were drawn from the harmonic phonons' own distribution of displacements, with zero-point motion. This is the rms force that the harmonic constants miss in them, as a share of the whole, at the first of 100, 300 and 600 K where it passes 40%. A large share need not shift an element's mean frequency much.

| T (K) | All atoms of S721 | Cl | Sc | Fe | Br | Tl |
| --- | --- | --- | --- | --- | --- | --- |
| 300 | 47% | 36% | 27% | 38% | 46% | 62% |

Texture, absorption, anomalous scattering and diffuse scattering are left out. The neutron pattern is the nuclei's alone, with no magnetic lines. With the force constants interpolated between the supercell's own wave vectors, S721 has imaginary modes down to 0.12i THz, which are left out of any sum that meets them. At q = (0, 0, −1/3) in the conventional cell's reciprocal axes, interpolation gives 0.12i THz, and a supercell that holds that wave vector gives 0.19 THz. So that mode is an artefact of the interpolation. In S721 47% of the rms force at 300 K isn't harmonic, so its values at that temperature and above are rough. No separate long-range electric term is added to the phonons, so the splitting of longitudinal from transverse optical modes is missing at Γ and rough near it. Fluorescence from Fe would raise the background at this wavelength (copper Kα₁).

## Local structure and the atoms' vibrations of polymorph S721

The phonons here are calculated in the learned interatomic potential that was used for the structure search.

Total scattering and X-ray absorption fine structure see distances between atoms, blurred by vibration. Neighbours tend to move together, so the blur is less than their separate motions would give. For two atoms joined by the unit vector d, the mean square relative displacement is σ² = d·U₁·d + d·U₂·d − 2⟨(d·u₁)(d·u₂)⟩, where U is an atom's own mean square displacement and the last term is summed over all the phonons with their phases.

### Polymorph S721

The phonons are the learned potential's, from a supercell of 192 atoms and a mesh of 12×8×6 wave vectors. Distances are those of its static structure, with no thermal expansion.

#### Near contacts

Each row is a set of contacts that symmetry makes equal, in the first shell of its two elements. Two elements are listed if their shortest distance is within 1.25 times the larger of their nearest-neighbour distances. A shell ends at the widest gap in their distances that begins within 1.35 times the shortest. σ² is in Å². The last column is the share of the two atoms' separate motion at 300 K that their moving together removes.

| Pair | Length (Å) | In the primitive cell | σ² at 20 K | σ² at 100 K | σ² at 200 K | σ² at 300 K | σ² at 450 K | σ² at 600 K | Correlation |
| --- | --- | --- | --- | --- | --- | --- | --- | --- | --- |
| Sc–Cl | 2.455 | 1 | 0.0030 | 0.0033 | 0.0043 | 0.0056 | 0.0079 | 0.0103 | 87% |
| Sc–Cl | 2.461 | 1 | 0.0030 | 0.0032 | 0.0042 | 0.0055 | 0.0077 | 0.0100 | 87% |
| Tl–Cl | 3.169 | 1 | 0.0055 | 0.0110 | 0.0201 | 0.0297 | 0.0441 | 0.0587 | 56% |
| Tl–Cl | 3.202 | 1 | 0.0055 | 0.0106 | 0.0193 | 0.0284 | 0.0423 | 0.0562 | 52% |
| Tl–Cl | 3.257 | 1 | 0.0058 | 0.0119 | 0.0220 | 0.0325 | 0.0484 | 0.0643 | 57% |
| Tl–Cl | 3.280 | 1 | 0.0084 | 0.0235 | 0.0452 | 0.0672 | 0.1005 | 0.1338 | 29% |
| Tl–Cl | 3.294 | 1 | 0.0071 | 0.0161 | 0.0303 | 0.0449 | 0.0670 | 0.0891 | 43% |
| Tl–Cl | 3.348 | 1 | 0.0069 | 0.0161 | 0.0303 | 0.0450 | 0.0671 | 0.0892 | 34% |
| Tl–Cl | 3.354 | 1 | 0.0067 | 0.0148 | 0.0277 | 0.0410 | 0.0612 | 0.0814 | 44% |
| Tl–Cl | 3.425 | 1 | 0.0077 | 0.0239 | 0.0460 | 0.0685 | 0.1023 | 0.1363 | 19% |
| Tl–Cl | 4.030 | 1 | 0.0092 | 0.0266 | 0.0512 | 0.0763 | 0.1140 | 0.1519 | 3% |
| Sc–Br | 2.631 | 1 | 0.0027 | 0.0032 | 0.0046 | 0.0064 | 0.0092 | 0.0121 | 86% |
| Sc–Br | 2.652 | 1 | 0.0028 | 0.0034 | 0.0050 | 0.0070 | 0.0101 | 0.0133 | 82% |
| Sc–Br | 2.664 | 1 | 0.0028 | 0.0034 | 0.0051 | 0.0070 | 0.0102 | 0.0134 | 83% |
| Sc–Br | 2.678 | 1 | 0.0030 | 0.0036 | 0.0055 | 0.0077 | 0.0111 | 0.0147 | 80% |
| Fe–Br | 2.490 | 1 | 0.0027 | 0.0032 | 0.0049 | 0.0068 | 0.0099 | 0.0130 | 86% |
| Fe–Br | 2.538 | 1 | 0.0029 | 0.0037 | 0.0057 | 0.0081 | 0.0118 | 0.0156 | 81% |
| Fe–Br | 2.553 | 1 | 0.0030 | 0.0040 | 0.0065 | 0.0092 | 0.0135 | 0.0178 | 78% |
| Fe–Br | 2.562 | 1 | 0.0032 | 0.0042 | 0.0068 | 0.0097 | 0.0142 | 0.0188 | 76% |
| Fe–Br | 2.563 | 1 | 0.0031 | 0.0042 | 0.0068 | 0.0098 | 0.0143 | 0.0189 | 80% |
| Fe–Br | 2.598 | 1 | 0.0035 | 0.0049 | 0.0082 | 0.0118 | 0.0174 | 0.0230 | 71% |
| Tl–Br | 3.146 | 1 | 0.0038 | 0.0084 | 0.0159 | 0.0235 | 0.0351 | 0.0467 | 60% |
| Tl–Br | 3.164 | 1 | 0.0044 | 0.0104 | 0.0197 | 0.0293 | 0.0437 | 0.0582 | 76% |
| Tl–Br | 3.173 | 1 | 0.0040 | 0.0093 | 0.0176 | 0.0260 | 0.0389 | 0.0517 | 56% |
| Tl–Br | 3.174 | 1 | 0.0038 | 0.0083 | 0.0156 | 0.0231 | 0.0344 | 0.0458 | 59% |
| Tl–Br | 3.180 | 1 | 0.0046 | 0.0112 | 0.0213 | 0.0317 | 0.0473 | 0.0630 | 74% |
| Tl–Br | 3.199 | 1 | 0.0040 | 0.0089 | 0.0168 | 0.0249 | 0.0372 | 0.0495 | 57% |
| Tl–Br | 3.213 | 1 | 0.0044 | 0.0112 | 0.0214 | 0.0318 | 0.0476 | 0.0633 | 50% |
| Tl–Br | 3.214 | 1 | 0.0040 | 0.0089 | 0.0169 | 0.0250 | 0.0373 | 0.0496 | 59% |
| Tl–Br | 3.236 | 1 | 0.0042 | 0.0094 | 0.0179 | 0.0265 | 0.0395 | 0.0526 | 56% |
| Tl–Br | 3.240 | 1 | 0.0039 | 0.0089 | 0.0168 | 0.0249 | 0.0371 | 0.0494 | 59% |
| Tl–Br | 3.246 | 1 | 0.0039 | 0.0090 | 0.0169 | 0.0251 | 0.0375 | 0.0499 | 51% |
| Tl–Br | 3.253 | 1 | 0.0040 | 0.0093 | 0.0176 | 0.0260 | 0.0389 | 0.0517 | 62% |
| Tl–Br | 3.255 | 1 | 0.0041 | 0.0093 | 0.0176 | 0.0261 | 0.0390 | 0.0519 | 61% |
| Tl–Br | 3.267 | 1 | 0.0041 | 0.0098 | 0.0185 | 0.0275 | 0.0411 | 0.0546 | 56% |
| Tl–Br | 3.270 | 1 | 0.0053 | 0.0140 | 0.0271 | 0.0403 | 0.0602 | 0.0802 | 54% |
| Tl–Br | 3.274 | 1 | 0.0039 | 0.0095 | 0.0179 | 0.0266 | 0.0396 | 0.0528 | 51% |
| Tl–Br | 3.280 | 1 | 0.0046 | 0.0113 | 0.0216 | 0.0321 | 0.0479 | 0.0638 | 61% |
| Tl–Br | 3.289 | 1 | 0.0054 | 0.0148 | 0.0286 | 0.0426 | 0.0637 | 0.0849 | 48% |
| Tl–Br | 3.295 | 1 | 0.0051 | 0.0131 | 0.0251 | 0.0374 | 0.0559 | 0.0745 | 62% |
| Tl–Br | 3.308 | 1 | 0.0047 | 0.0115 | 0.0220 | 0.0327 | 0.0488 | 0.0650 | 54% |
| Tl–Br | 3.320 | 1 | 0.0042 | 0.0101 | 0.0191 | 0.0284 | 0.0424 | 0.0564 | 64% |
| Tl–Br | 3.322 | 1 | 0.0043 | 0.0103 | 0.0196 | 0.0292 | 0.0436 | 0.0580 | 55% |
| Tl–Br | 3.323 | 1 | 0.0051 | 0.0137 | 0.0263 | 0.0392 | 0.0586 | 0.0780 | 44% |
| Tl–Br | 3.345 | 1 | 0.0044 | 0.0107 | 0.0204 | 0.0303 | 0.0452 | 0.0602 | 49% |
| Tl–Br | 3.355 | 1 | 0.0044 | 0.0108 | 0.0206 | 0.0307 | 0.0458 | 0.0610 | 48% |
| Tl–Br | 3.369 | 1 | 0.0052 | 0.0137 | 0.0263 | 0.0392 | 0.0586 | 0.0780 | 49% |
| Tl–Br | 3.381 | 1 | 0.0048 | 0.0123 | 0.0235 | 0.0350 | 0.0523 | 0.0697 | 51% |
| Tl–Br | 3.391 | 1 | 0.0048 | 0.0125 | 0.0239 | 0.0356 | 0.0532 | 0.0709 | 44% |
| Tl–Br | 3.396 | 1 | 0.0053 | 0.0147 | 0.0283 | 0.0422 | 0.0631 | 0.0840 | 43% |
| Tl–Br | 3.415 | 1 | 0.0046 | 0.0115 | 0.0219 | 0.0325 | 0.0486 | 0.0647 | 45% |
| Tl–Br | 3.423 | 1 | 0.0049 | 0.0126 | 0.0242 | 0.0361 | 0.0539 | 0.0718 | 48% |
| Tl–Br | 3.426 | 1 | 0.0060 | 0.0181 | 0.0352 | 0.0525 | 0.0786 | 0.1047 | 37% |
| Tl–Br | 3.432 | 1 | 0.0059 | 0.0168 | 0.0326 | 0.0485 | 0.0726 | 0.0967 | 42% |
| Tl–Br | 3.474 | 1 | 0.0047 | 0.0131 | 0.0253 | 0.0376 | 0.0562 | 0.0749 | 32% |
| Tl–Br | 3.477 | 1 | 0.0058 | 0.0165 | 0.0320 | 0.0477 | 0.0713 | 0.0950 | 39% |
| Tl–Br | 3.477 | 1 | 0.0061 | 0.0181 | 0.0351 | 0.0524 | 0.0784 | 0.1045 | 41% |
| Tl–Br | 3.485 | 1 | 0.0046 | 0.0126 | 0.0243 | 0.0361 | 0.0540 | 0.0719 | 31% |
| Tl–Br | 3.485 | 1 | 0.0112 | 0.0417 | 0.0824 | 0.1233 | 0.1847 | 0.2462 | 21% |
| Tl–Br | 3.490 | 1 | 0.0064 | 0.0189 | 0.0367 | 0.0548 | 0.0820 | 0.1092 | 35% |
| Tl–Br | 3.497 | 1 | 0.0052 | 0.0139 | 0.0268 | 0.0399 | 0.0596 | 0.0794 | 37% |
| Tl–Br | 3.506 | 1 | 0.0056 | 0.0158 | 0.0306 | 0.0456 | 0.0683 | 0.0909 | 38% |
| Tl–Br | 3.506 | 1 | 0.0055 | 0.0155 | 0.0299 | 0.0446 | 0.0667 | 0.0888 | 29% |
| Tl–Br | 3.512 | 1 | 0.0062 | 0.0181 | 0.0351 | 0.0524 | 0.0784 | 0.1045 | 35% |
| Tl–Br | 3.514 | 1 | 0.0056 | 0.0173 | 0.0335 | 0.0500 | 0.0748 | 0.0997 | 32% |
| Tl–Br | 3.518 | 1 | 0.0055 | 0.0156 | 0.0301 | 0.0449 | 0.0671 | 0.0894 | 28% |
| Tl–Br | 3.531 | 1 | 0.0064 | 0.0190 | 0.0370 | 0.0552 | 0.0825 | 0.1100 | 32% |
| Tl–Br | 3.557 | 1 | 0.0063 | 0.0190 | 0.0369 | 0.0551 | 0.0824 | 0.1098 | 29% |
| Tl–Br | 3.560 | 1 | 0.0201 | 0.0861 | 0.1711 | 0.2564 | 0.3844 | 0.5124 | −15% |
| Tl–Br | 3.601 | 1 | 0.0064 | 0.0188 | 0.0366 | 0.0547 | 0.0818 | 0.1090 | 31% |
| Tl–Br | 3.608 | 1 | 0.0068 | 0.0226 | 0.0443 | 0.0661 | 0.0990 | 0.1319 | 19% |
| Tl–Br | 3.617 | 1 | 0.0068 | 0.0212 | 0.0414 | 0.0619 | 0.0926 | 0.1234 | 25% |
| Tl–Br | 3.668 | 1 | 0.0054 | 0.0160 | 0.0309 | 0.0461 | 0.0689 | 0.0918 | 28% |
| Tl–Br | 3.710 | 1 | 0.0083 | 0.0279 | 0.0548 | 0.0819 | 0.1227 | 0.1635 | 8% |
| Tl–Br | 3.718 | 1 | 0.0093 | 0.0327 | 0.0644 | 0.0963 | 0.1442 | 0.1922 | 0% |
| Tl–Br | 3.906 | 1 | 0.0080 | 0.0274 | 0.0539 | 0.0805 | 0.1206 | 0.1607 | −3% |
| Tl–Br | 3.912 | 1 | 0.0264 | 0.1165 | 0.2320 | 0.3476 | 0.5213 | 0.6949 | −39% |
| Tl–Br | 3.996 | 1 | 0.0166 | 0.0684 | 0.1358 | 0.2035 | 0.3050 | 0.4066 | −21% |
| Tl–Br | 4.010 | 1 | 0.0096 | 0.0353 | 0.0695 | 0.1040 | 0.1557 | 0.2076 | −4% |
| Tl–Br | 4.145 | 1 | 0.0102 | 0.0376 | 0.0741 | 0.1109 | 0.1661 | 0.2214 | −8% |
| Tl–Tl | 3.737 | 1 | 0.0047 | 0.0155 | 0.0305 | 0.0456 | 0.0682 | 0.0909 | 31% |
| Tl–Tl | 3.809 | 1 | 0.0049 | 0.0164 | 0.0321 | 0.0480 | 0.0719 | 0.0958 | 45% |
| Tl–Tl | 4.015 | 1 | 0.0046 | 0.0152 | 0.0298 | 0.0446 | 0.0667 | 0.0889 | 48% |
| Tl–Tl | 4.018 | 1 | 0.0064 | 0.0237 | 0.0467 | 0.0700 | 0.1048 | 0.1397 | 54% |
| Tl–Tl | 4.044 | 1 | 0.0061 | 0.0222 | 0.0437 | 0.0654 | 0.0981 | 0.1307 | 61% |
| Tl–Tl | 4.077 | 1 | 0.0050 | 0.0168 | 0.0330 | 0.0494 | 0.0740 | 0.0986 | 34% |
| Tl–Tl | 4.084 | 1 | 0.0049 | 0.0168 | 0.0329 | 0.0492 | 0.0738 | 0.0983 | 47% |
| Tl–Tl | 4.196 | 1 | 0.0052 | 0.0179 | 0.0353 | 0.0528 | 0.0791 | 0.1054 | 34% |
| Tl–Tl | 4.216 | 1 | 0.0052 | 0.0179 | 0.0352 | 0.0526 | 0.0788 | 0.1050 | 34% |
| Tl–Tl | 4.285 | 1 | 0.0060 | 0.0220 | 0.0433 | 0.0648 | 0.0971 | 0.1295 | 25% |
| Tl–Tl | 4.419 | 1 | 0.0055 | 0.0196 | 0.0386 | 0.0577 | 0.0865 | 0.1153 | 32% |
| Tl–Tl | 4.446 | 1 | 0.0056 | 0.0199 | 0.0391 | 0.0585 | 0.0877 | 0.1168 | 32% |

Where a shell is narrow, a measurement sees its thermal σ² and the static variance of its lengths added together. By kind, and split at any gap of over 0.2 Å, these are:

| Pair | Contacts in the primitive cell | Mean length (Å) | Static variance (Å²) | Thermal σ² at 20 K (Å²) | At 300 K | Range of lengths (Å) | Range of σ² at 300 K |
| --- | --- | --- | --- | --- | --- | --- | --- |
| Sc–Cl | 2 | 2.458 | 0.0000 | 0.0030 | 0.0056 | 2.455 to 2.461 | 0.0055 to 0.0056 |
| Tl–Cl from 3.17 Å | 8 | 3.291 | 0.0062 | 0.0067 | 0.0447 | 3.169 to 3.425 | 0.0284 to 0.0685 |
| Tl–Cl from 4.03 Å | 1 | 4.030 | 0.0000 | 0.0092 | 0.0763 | 4.030 to 4.030 | 0.0763 to 0.0763 |
| Sc–Br | 4 | 2.656 | 0.0003 | 0.0028 | 0.0070 | 2.631 to 2.678 | 0.0064 to 0.0077 |
| Fe–Br | 6 | 2.551 | 0.0011 | 0.0030 | 0.0092 | 2.490 to 2.598 | 0.0068 to 0.0118 |
| Tl–Br | 59 | 3.442 | 0.0492 | 0.0063 | 0.0561 | 3.146 to 4.145 | 0.0231 to 0.3476 |
| Tl–Tl from 3.74 Å | 2 | 3.773 | 0.0013 | 0.0048 | 0.0468 | 3.737 to 3.809 | 0.0456 to 0.0480 |
| Tl–Tl from 4.01 Å | 10 | 4.180 | 0.0232 | 0.0055 | 0.0565 | 4.015 to 4.446 | 0.0446 to 0.0700 |

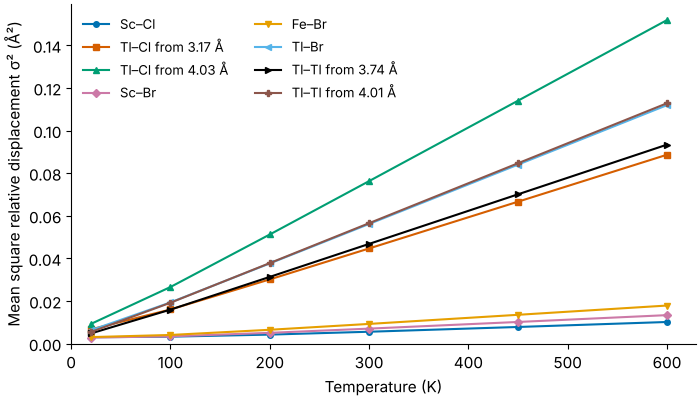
The mean σ² of each kind of near contact in S721. A stiff bond has a small value that rises slowly.

#### Pair distribution

Every pair within 13.5 Å adds a Gaussian of variance σ² at its distance. With ρᵢⱼ(r) the pairs of two elements per Å and per atom, each counted from both of its atoms, ρ the atoms per Å³ and w an element's weight, G(r) = Σ wᵢ·wⱼ·ρᵢⱼ(r)/(⟨w⟩²·r) − 4πr·ρ. Here ρ = 1/31.141. For X-rays w is taken as the atomic number, and for neutrons it is the natural element's scattering length in pymatgen's table. At 300 K, in 1/Å²:

| r (Å) | X-rays | neutrons |
| --- | --- | --- |
| 1.20 | −0.48 | −0.48 |
| 1.30 | −0.52 | −0.52 |
| 1.40 | −0.56 | −0.56 |
| 1.50 | −0.61 | −0.61 |
| 1.60 | −0.65 | −0.65 |
| 1.70 | −0.69 | −0.69 |
| 1.80 | −0.73 | −0.73 |
| 1.90 | −0.77 | −0.77 |
| 2.00 | −0.81 | −0.81 |
| 2.10 | −0.85 | −0.85 |
| 2.20 | −0.89 | −0.88 |
| 2.30 | −0.91 | −0.82 |
| 2.40 | −0.81 | −0.18 |
| 2.50 | −0.63 | 0.42 |
| 2.60 | −0.61 | 0.35 |
| 2.70 | −0.79 | −0.16 |
| 2.80 | −0.94 | −0.79 |
| 2.90 | −0.75 | −0.77 |
| 3.00 | −0.21 | −0.31 |
| 3.10 | 0.62 | 0.40 |
| 3.20 | 1.40 | 1.08 |
| 3.30 | 1.78 | 1.48 |
| 3.40 | 1.77 | 1.62 |
| 3.50 | 1.56 | 1.60 |
| 3.60 | 1.22 | 1.38 |
| 3.70 | 0.79 | 0.91 |
| 3.80 | 0.40 | 0.39 |
| 3.90 | 0.19 | 0.06 |
| 4.00 | 0.14 | 0.01 |
| 4.10 | 0.15 | 0.09 |
| 4.20 | 0.07 | 0.08 |
| 4.30 | −0.14 | −0.11 |
| 4.40 | −0.41 | −0.40 |
| 4.50 | −0.62 | −0.66 |
| 4.60 | −0.72 | −0.81 |
| 4.70 | −0.71 | −0.87 |
| 4.80 | −0.63 | −0.87 |
| 4.90 | −0.52 | −0.82 |
| 5.00 | −0.42 | −0.69 |
| 5.10 | −0.39 | −0.61 |
| 5.20 | −0.48 | −0.69 |
| 5.30 | −0.60 | −0.77 |
| 5.40 | −0.68 | −0.76 |
| 5.50 | −0.69 | −0.65 |
| 5.60 | −0.59 | −0.45 |
| 5.70 | −0.39 | −0.18 |
| 5.80 | −0.11 | 0.13 |
| 5.90 | 0.23 | 0.47 |
| 6.00 | 0.60 | 0.80 |
| 6.10 | 0.95 | 1.06 |
| 6.20 | 1.21 | 1.19 |
| 6.30 | 1.35 | 1.19 |
| 6.40 | 1.35 | 1.07 |
| 6.50 | 1.20 | 0.85 |
| 6.60 | 0.95 | 0.60 |
| 6.70 | 0.65 | 0.35 |
| 6.80 | 0.35 | 0.16 |
| 6.90 | 0.07 | 0.02 |
| 7.00 | −0.17 | −0.10 |
| 7.10 | −0.36 | −0.24 |
| 7.20 | −0.52 | −0.39 |
| 7.30 | −0.63 | −0.52 |
| 7.40 | −0.71 | −0.62 |
| 7.50 | −0.79 | −0.68 |
| 7.60 | −0.85 | −0.70 |
| 7.70 | −0.87 | −0.70 |
| 7.80 | −0.85 | −0.65 |
| 7.90 | −0.76 | −0.55 |
| 8.00 | −0.61 | −0.43 |

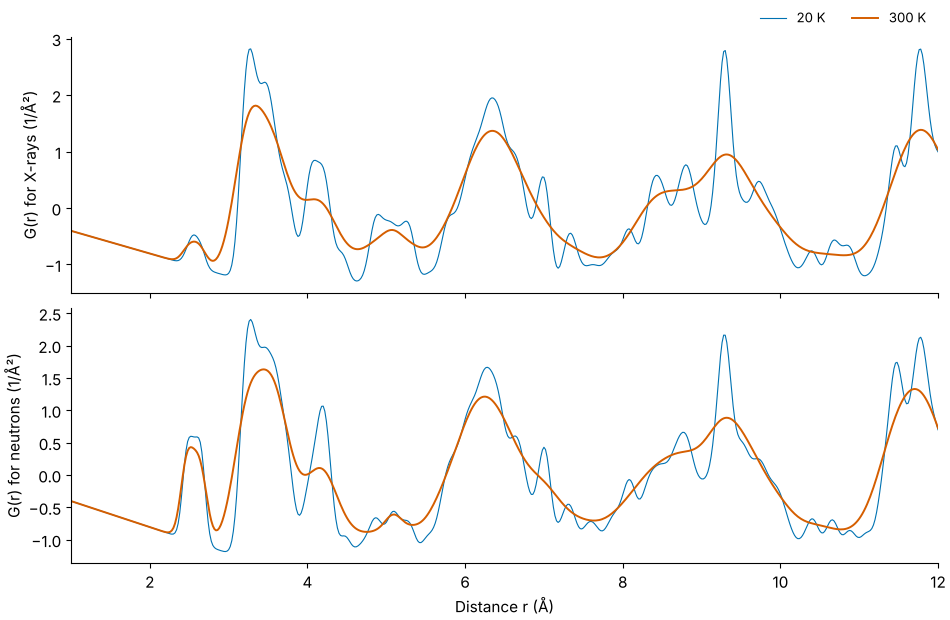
The reduced pair distribution function of S721 at 20 and 300 K, weighted for X-rays and for neutrons. The peaks' widths come from harmonic vibration alone, with no instrument's blur.

#### Kinetic energies and isotopes

An atom's kinetic energy K is half of its share of every mode's energy, and its mean force constant is its mass times its mean square angular frequency. K exceeds the classical 3kT/2 by an amount that, when hot, goes as the force constant over the mass, so among one element's sites the stiffest draws the heavy isotopes most. Modes too soft to count elsewhere are given their classical energy here. For a nominal isotope one unit heavier than the element's mean mass m, whether or not it has one, ln β = (K/kT − 3/2)/(m + 1), to first order in the mass. For the first site below at 300 K that is (40.890/25.852 − 1.5)/(35.45 + 1) = 2.24×10⁻³. Between two phases at equilibrium the difference of their 1000 ln β is the vibrational part of the fractionation, per thousand. In the heaviest elements the nucleus's size matters more.

| Element | Atoms | Nearest neighbour (Å) | K at 20 K (meV) | K at 300 K | K at 600 K | Force constant (N/m) | 1000 ln β at 300 K | At 600 K |
| --- | --- | --- | --- | --- | --- | --- | --- | --- |
| Cl | 1 | 2.461 | 14.519 | 40.890 | 78.627 | 61 | 2.24 | 0.57 |
| Cl | 1 | 2.455 | 14.205 | 40.870 | 78.618 | 60 | 2.22 | 0.56 |
| Sc | 1 | 2.455 | 20.742 | 42.865 | 79.642 | 150 | 3.44 | 0.88 |
| Fe | 1 | 2.490 | 15.601 | 41.069 | 78.714 | 103 | 1.56 | 0.39 |
| Br | 1 | 2.490 | 8.820 | 39.584 | 77.962 | 51 | 0.39 | 0.10 |
| Br | 1 | 2.538 | 9.650 | 39.683 | 78.011 | 58 | 0.43 | 0.11 |
| Br | 1 | 2.631 | 8.344 | 39.518 | 77.928 | 47 | 0.35 | 0.09 |
| Br | 1 | 2.563 | 9.560 | 39.665 | 78.002 | 57 | 0.42 | 0.11 |
| Br | 1 | 2.664 | 9.331 | 39.649 | 77.994 | 56 | 0.42 | 0.10 |
| Br | 1 | 2.553 | 9.321 | 39.628 | 77.984 | 54 | 0.41 | 0.10 |
| Br | 1 | 2.562 | 8.820 | 39.549 | 77.943 | 49 | 0.37 | 0.09 |
| Br | 1 | 2.652 | 8.646 | 39.553 | 77.946 | 49 | 0.37 | 0.09 |
| Br | 1 | 2.598 | 8.592 | 39.495 | 77.916 | 46 | 0.34 | 0.09 |
| Br | 1 | 2.678 | 8.480 | 39.510 | 77.924 | 47 | 0.35 | 0.09 |
| Br | 1 | 3.164 | 6.626 | 39.193 | 77.764 | 26 | 0.20 | 0.05 |
| Br | 1 | 3.146 | 6.810 | 39.211 | 77.773 | 27 | 0.21 | 0.05 |
| Tl | 1 | 3.180 | 4.462 | 38.943 | 77.638 | 27 | 0.03 | 0.01 |
| Tl | 1 | 3.164 | 4.491 | 38.946 | 77.640 | 27 | 0.03 | 0.01 |
| Tl | 1 | 3.146 | 4.385 | 38.933 | 77.633 | 25 | 0.03 | 0.01 |
| Tl | 1 | 3.169 | 4.366 | 38.931 | 77.633 | 25 | 0.03 | 0.01 |
| Tl | 1 | 3.213 | 4.058 | 38.900 | 77.617 | 20 | 0.02 | 0.01 |
| Tl | 1 | 3.280 | 3.979 | 38.893 | 77.614 | 19 | 0.02 | 0.01 |
| Tl | 1 | 3.199 | 4.328 | 38.926 | 77.630 | 24 | 0.03 | 0.01 |
| Tl | 1 | 3.174 | 4.295 | 38.922 | 77.628 | 23 | 0.03 | 0.01 |

### Limits

As a test, six supercells were drawn from the harmonic phonons' own distribution of displacements, with zero-point motion. This is the rms force that the harmonic constants miss in them, as a share of the whole, at the first of 100, 300 and 600 K where it passes 40%. A large share need not shift an element's mean frequency much.

| T (K) | All atoms of S721 | Cl | Sc | Fe | Br | Tl |
| --- | --- | --- | --- | --- | --- | --- |
| 300 | 47% | 36% | 27% | 38% | 46% | 62% |

The motion is harmonic, so the peaks are symmetric. These values have no error bar of their own. With the force constants interpolated between the supercell's own wave vectors, S721 has imaginary modes down to 0.12i THz, which are left out of any sum that meets them. At q = (0, 0, −1/3) in the conventional cell's reciprocal axes, interpolation gives 0.12i THz, and a supercell that holds that wave vector gives 0.19 THz. So that mode is an artefact of the interpolation. The potential has no spins, so magnetic order, its heat capacity and its coupling to the lattice are left out. In S721 47% of the rms force at 300 K isn't harmonic, so its values at that temperature and above are rough. No separate long-range electric term is added to the phonons, so the splitting of longitudinal from transverse optical modes is missing at Γ and rough near it.
